# Simulated properties of Lu6GeAu, polymorph F3

Lu6GeAu is treated as an alloy, with no charges. A structure search gave the polymorphs and their orderings their names. “The learned potential” is the interatomic potential of that search. These logs supplement a report on the compound, whose other calculations supply the inputs that aren't derived here.

F3-1, one ordering of polymorph F3, as relaxed in r²SCAN+rVV10 with no U, in fractional coordinates:
C2; a 16.243, b 5.898, c 11.111, α 90.0, β 130.6, γ 90.0
Lu 4c 0.087 0.240 0.473
Lu 4c 0.896 0.731 0.316
Lu 4c 0.364 0.555 0.836
Lu 4c 0.969 0.492 0.115
Lu 4c 0.174 0.751 0.448
Lu 4c 0.779 0.231 0.100
Ge 4c 0.960 0.982 0.163
Au 4c 0.295 0.021 0.753
Lu has 11 to 14 neighbours at 2.86–3.90 Å (uncounted ones from 3.32); Ge has 9 neighbours at 2.89–3.32 Å; Au has 9 neighbours at 2.86–3.27 Å.

A calculation below may use another cell or other axes, or relax the structure again.

## Charges and bonding of Lu6GeAu in polymorph F3

Values are for ordering F3-1 (C2) alone. It stands for 100% of this polymorph's weight at 300 K, which includes any orderings that have no DFT of their own.

Bader's analysis divides space at the surfaces across which the electron density has no gradient, so that each nucleus has a basin. The basins were found in the density of all electrons, rebuilt from the projector-augmented waves, with the weights of Yu and Trinkle in critic2. The smooth valence density was then added up in them, since a grid can't resolve the cusps at the nuclei.

The cell has 16 atoms, and these vectors in Å, which fix the axes x, y and z and all fractional coordinates: a₁ = (0.0000, -5.8981, 0.0000); a₂ = (-8.1212, 2.9490, -0.0629); a₃ = (-0.8235, 2.9490, -8.4408). The density is that of r²SCAN+rVV10 in VASP at 600 eV, on a 6×4×4 mesh of k-points, and is tabulated on a grid of 100×150×150 points.

```
       N       E                     dE             d eps       ncg     rms          rms(c)
DAV:   1    -0.581132370611E+03   -0.58113E+03   -0.59495E+00 23760   0.295E+01    0.505E+00
DAV:   2    -0.581068523494E+03    0.63847E-01   -0.12502E+00 26096   0.199E+01    0.256E+00
DAV:   3    -0.581116007217E+03   -0.47484E-01   -0.74776E-01 30032   0.102E+01    0.174E+00
DAV:   4    -0.581152934957E+03   -0.36928E-01   -0.36618E-01 25152   0.106E+01    0.755E-01
DAV:   5    -0.581168943961E+03   -0.16009E-01   -0.17732E-01 23696   0.629E+00    0.439E-01
DAV:   6    -0.581190371821E+03   -0.21428E-01   -0.19547E-01 28656   0.381E+00    0.361E-01
DAV:   7    -0.581200133911E+03   -0.97621E-02   -0.10038E-01 23792   0.263E+00    0.258E-01
DAV:   8    -0.581205266341E+03   -0.51324E-02   -0.46266E-02 25800   0.156E+00    0.187E-01
DAV:   9    -0.581207464830E+03   -0.21985E-02   -0.14908E-02 27312   0.127E+00    0.893E-02
DAV:  10    -0.581208874932E+03   -0.14101E-02   -0.12203E-02 24640   0.986E-01    0.908E-02
DAV:  11    -0.581209444787E+03   -0.56985E-03   -0.44775E-03 23768   0.804E-01    0.409E-02
DAV:  12    -0.581210517716E+03   -0.10729E-02   -0.10038E-02 26904   0.376E-01    0.606E-02
DAV:  13    -0.581210703656E+03   -0.18594E-03   -0.16506E-03 22696   0.181E-01    0.579E-02
DAV:  14    -0.581210756196E+03   -0.52540E-04   -0.22280E-04 17040   0.172E-01    0.741E-02
DAV:  15    -0.581210794623E+03   -0.38427E-04   -0.17681E-04 17096   0.121E-01    0.681E-02
DAV:  16    -0.581210754168E+03    0.40455E-04   -0.15112E-05 12712   0.148E-01    0.647E-02
DAV:  17    -0.581210674979E+03    0.79189E-04   -0.36034E-04 24736   0.100E+00    0.427E-02
DAV:  18    -0.581210826082E+03   -0.15110E-03   -0.52875E-04 30000   0.189E-01    0.472E-02
DAV:  19    -0.581210851797E+03   -0.25715E-04   -0.34973E-05 17016   0.154E-01    0.523E-02
DAV:  20    -0.581210849114E+03    0.26836E-05   -0.49815E-05 16448   0.517E-02    0.539E-02
DAV:  21    -0.581210812618E+03    0.36495E-04   -0.26312E-05 15680   0.552E-02    0.492E-02
DAV:  22    -0.581210772464E+03    0.40154E-04   -0.14486E-05 13648   0.142E-01    0.414E-02
DAV:  23    -0.581210766987E+03    0.54777E-05   -0.25234E-04 19088   0.238E-01    0.262E-02
DAV:  24    -0.581210790775E+03   -0.23788E-04   -0.20448E-04 20018   0.391E-02    0.278E-02
DAV:  25    -0.581210790759E+03    0.15556E-07   -0.10853E-05 12464   0.435E-02
   1 F= -.58121079E+03 E0= -.58117564E+03  d E =-.702969E-01
```

This is critic2's table, with the atoms in order of atomic number. Volumes are in bohr³, each of 0.14818 Å³. The last column has the valence electrons in each basin, and the columns cp, ncp and mult, which label the sites, aren't used. Nor are Pop and Lap, the sums of the whole density and its Laplacian, which the cusps spoil.

```
* Integrated atomic properties
# Integrable properties 1 to 4
# Id   cp   ncp   Name  Z   mult     Volume            Pop             Lap          electrons
  1    1    1      Ge   32  --   2.21673091E+02  3.31127391E+01  8.07901770E+00  1.63741440E+01
  2    2    1      Ge   32  --   2.21646187E+02  3.31118207E+01  1.19334328E+01  1.63732983E+01
  3    3    2      Lu   71  --   1.66436048E+02  6.94403312E+01 -1.61129102E+00  2.43742549E+01
  4    4    2      Lu   71  --   1.65795660E+02  7.06640340E+01 -8.14598071E+00  2.43645478E+01
  5    5    3      Lu   71  --   1.59986687E+02  6.69916754E+01  2.73099758E+00  2.43148289E+01
  6    6    3      Lu   71  --   1.59304992E+02  6.70498428E+01  5.56984838E-01  2.43039740E+01
  7    7    4      Lu   71  --   1.29950696E+02  6.79268894E+01 -2.51000121E-01  2.37869297E+01
  8    8    4      Lu   71  --   1.29840173E+02  6.77839889E+01  2.81320914E+00  2.37833814E+01
  9    9    5      Lu   71  --   1.34287734E+02  6.78513104E+01 -7.75789754E+00  2.39333245E+01
  10   10   5      Lu   71  --   1.34139415E+02  6.70631971E+01 -8.60879401E+00  2.39316787E+01
  11   11   6      Lu   71  --   1.55619040E+02  6.92046777E+01  2.06501128E+00  2.43470563E+01
  12   12   6      Lu   71  --   1.55746096E+02  7.14243397E+01 -3.72493728E+00  2.43492175E+01
  13   13   7      Lu   71  --   1.54211236E+02  7.02225124E+01 -8.48324740E-01  2.42485747E+01
  14   14   7      Lu   71  --   1.55136678E+02  6.97675158E+01  2.80655838E+00  2.42624592E+01
  15   15   8      Au   79  --   2.41053175E+02  7.85819630E+01  6.38832959E-01  2.16218924E+01
  16   16   8      Au   79  --   2.41539027E+02  7.86414476E+01 -6.75819281E-01  2.16304392E+01
------------------------------------------------------------------------------------------------
  Sum                            2.72636594E+03  1.04883829E+03  7.94209143E-12  3.66000001E+02
```

critic2 took 5.2 s, reading the grids included, with 16 threads (AMD EPYC).

The basins hold 366.000 of the cell's 366 valence electrons, and fill 404.01 of its 404.01 Å³. An atom's charge is the valence count that the calculation gives it, less the electrons N in its basin. Its radius is that of a sphere of the basin's volume.

| Site | Atoms | Fractional position | Valence | N | Charge (e) | Volume (Å³) | Radius (Å) |
| --- | --- | --- | --- | --- | --- | --- | --- |
| Lu1 | 2 | 0.673 0.299 0.527 | 25 | 24.369 | +0.631 | 24.62 | 1.80 |
| Lu2 | 2 | 0.374 0.524 0.684 | 25 | 24.309 | +0.691 | 23.66 | 1.78 |
| Lu3 | 2 | 0.081 0.108 0.164 | 25 | 23.785 | +1.215 | 19.25 | 1.66 |
| Lu4 | 2 | 0.539 0.177 0.885 | 25 | 23.932 | +1.068 | 19.89 | 1.68 |
| Lu5 | 2 | 0.076 0.100 0.552 | 25 | 24.348 | +0.652 | 23.07 | 1.77 |
| Lu6 | 2 | 0.990 0.542 0.900 | 25 | 24.256 | +0.744 | 22.92 | 1.76 |
| Ge | 2 | 0.058 0.243 0.837 | 14 | 16.374 | -2.374 | 32.85 | 1.99 |
| Au | 2 | 0.685 0.163 0.247 | 19 | 21.626 | -2.626 | 35.76 | 2.04 |

For an error bar the charges were found again in r²SCAN with lighter settings: 500 eV, a 5×3×3 mesh, a grid of 90×120×128 points and no rVV10.

```
* Integrated atomic properties
# Integrable properties 1 to 4
# Id   cp   ncp   Name  Z   mult     Volume            Pop             Lap          electrons
  1    1    1      Ge   32  --   2.21997936E+02  3.75272936E+01  4.74448830E+00  1.63795632E+01
  2    2    1      Ge   32  --   2.21943487E+02  3.72664881E+01 -8.10130440E-01  1.63786921E+01
  3    3    2      Lu   71  --   1.66358421E+02  6.70014981E+01  3.22842149E+00  2.43725246E+01
  4    4    2      Lu   71  --   1.65907944E+02  6.75273205E+01  2.01288183E+00  2.43656016E+01
  5    5    3      Lu   71  --   1.60605354E+02  6.82158927E+01 -2.67274396E+00  2.43260099E+01
  6    6    3      Lu   71  --   1.60202488E+02  6.83208428E+01  1.06675587E+00  2.43194943E+01
  7    7    4      Lu   71  --   1.30006162E+02  7.32949729E+01  7.72935749E+00  2.37877413E+01
  8    8    4      Lu   71  --   1.29944388E+02  7.84398654E+01  1.36792929E+01  2.37854265E+01
  9    9    5      Lu   71  --   1.34408757E+02  6.71641726E+01 -1.91593301E+00  2.39357536E+01
  10   10   5      Lu   71  --   1.34342000E+02  6.94411707E+01 -1.08626357E+01  2.39348679E+01
  11   11   6      Lu   71  --   1.54809713E+02  7.25301000E+01  7.69551931E+00  2.43338082E+01
  12   12   6      Lu   71  --   1.54973373E+02  7.34487487E+01 -3.90596417E+00  2.43366355E+01
  13   13   7      Lu   71  --   1.53768729E+02  7.54557809E+01 -1.80034490E-01  2.42406627E+01
  14   14   7      Lu   71  --   1.54409311E+02  6.91930550E+01  2.19910221E+00  2.42503549E+01
  15   15   8      Au   79  --   2.41166805E+02  7.56963333E+01 -3.00280487E+00  2.16233115E+01
  16   16   8      Au   79  --   2.41521069E+02  7.51634946E+01 -1.90055727E+01  2.16295607E+01
------------------------------------------------------------------------------------------------
  Sum                            2.72636594E+03  1.07568703E+03 -1.22533095E-11  3.66000009E+02
```

critic2 took 6.5 s, reading the grids included, with 16 threads (AMD EPYC).

The error bar is the size of the change in each element's mean. It covers the settings, but neither the functional nor the choice of how to divide space.

| Element | First run (e) | Lighter settings (e) | ± |
| --- | --- | --- | --- |
| Lu | +0.833 | +0.834 | 0.001 |
| Ge | -2.374 | -2.379 | 0.005 |
| Au | -2.626 | -2.626 | 0.000 |

Hirshfeld's rule divides space otherwise. It shares the density at each point among the atoms in proportion to their free, neutral densities, and usually gives smaller charges. Here it was applied to the smooth valence density of the first run.

```
* Integrated atomic properties
# Integrable properties 1 to 4
# Id   cp   ncp   Name  Z   mult     Volume            Pop             Lap          electrons
  1    1    1      Ge   32  --   1.30496159E+02  3.10207477E+01 -1.04689994E+00  1.42778652E+01
  2    2    1      Ge   32  --   1.30496225E+02  3.10206795E+01 -1.04557323E+00  1.42778674E+01
  3    3    2      Lu   71  --   1.90995802E+02  7.00149258E+01  4.93771969E-01  2.49452417E+01
  4    4    2      Lu   71  --   1.90995796E+02  7.12483334E+01  4.86163463E-01  2.49452414E+01
  5    5    3      Lu   71  --   1.89571585E+02  6.76460596E+01  4.40264758E-01  2.49669650E+01
  6    6    3      Lu   71  --   1.89571608E+02  6.77150810E+01  4.37840462E-01  2.49669657E+01
  7    7    4      Lu   71  --   1.79836296E+02  6.90578868E+01  9.06450936E-01  2.49110749E+01
  8    8    4      Lu   71  --   1.79836328E+02  6.89185372E+01  9.06609332E-01  2.49110765E+01
  9    9    5      Lu   71  --   1.77708716E+02  6.88414435E+01  8.43649674E-01  2.49179922E+01
  10   10   5      Lu   71  --   1.77708651E+02  6.80549723E+01  8.50570415E-01  2.49179909E+01
  11   11   6      Lu   71  --   1.79173883E+02  6.98374524E+01  7.86664150E-01  2.49719755E+01
  12   12   6      Lu   71  --   1.79173862E+02  7.20549595E+01  7.69625670E-01  2.49719749E+01
  13   13   7      Lu   71  --   1.83479780E+02  7.09127992E+01  6.31706095E-01  2.49339259E+01
  14   14   7      Lu   71  --   1.83479703E+02  7.04439135E+01  6.32532208E-01  2.49339232E+01
  15   15   8      Au   79  --   1.31920798E+02  7.59997790E+01 -3.04664253E+00  1.90749616E+01
  16   16   8      Au   79  --   1.31920745E+02  7.60507147E+01 -3.04673343E+00  1.90749593E+01
------------------------------------------------------------------------------------------------
  Sum                            2.72636594E+03  1.04883829E+03  4.21906954E-10  3.66000001E+02
```

critic2 took 14.6 s, reading the grids included, with 16 threads (AMD EPYC).

| Element | Valence | Mean N | Hirshfeld charge (e) | Bader charge (e) |
| --- | --- | --- | --- | --- |
| Lu | 25 | 24.941 | +0.059 | +0.833 |
| Ge | 14 | 14.278 | -0.278 | -2.374 |
| Au | 19 | 19.075 | -0.075 | -2.626 |

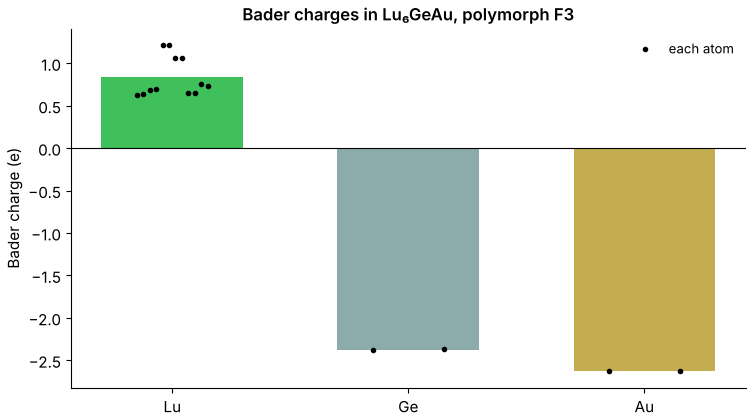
The Bader charge of each atom (dots) and each element's mean (bars).

Neighbours are pairs with no third atom in the sphere that they span, and within 1.2 times either atom's nearest distance, with each distance scaled by the two covalent radii. A contact with under a fifth of the density of the densest one between the same elements is left out, as is one whose line dips twice. Along each pair's straight line the density of all electrons was interpolated, and its least value found. That lies close to the bond critical point of an unbent bond. It is low where closed shells touch, and higher where electrons are shared. Its place divides the distance into two radii.

| Pair | Distance (Å) | In the cell | Least density (e/Å³) | First radius (Å) | Second radius (Å) |
| --- | --- | --- | --- | --- | --- |
| Lu6–Au | 2.863 | 2 | 0.268 | 1.32 | 1.55 |
| Lu3–Au | 2.880 | 2 | 0.257 | 1.32 | 1.56 |
| Lu5–Au | 2.924 | 2 | 0.243 | 1.35 | 1.58 |
| Lu1–Au | 3.011 | 2 | 0.206 | 1.39 | 1.63 |
| Lu5–Au | 3.038 | 2 | 0.204 | 1.40 | 1.64 |
| Lu4–Au | 3.066 | 2 | 0.202 | 1.41 | 1.66 |
| Lu4–Au | 3.092 | 2 | 0.196 | 1.42 | 1.67 |
| Lu2–Au | 3.163 | 2 | 0.173 | 1.42 | 1.74 |
| Lu3–Au | 3.271 | 2 | 0.152 | 1.47 | 1.80 |
| Lu3–Ge | 2.891 | 2 | 0.232 | 1.36 | 1.53 |
| Lu2–Ge | 2.908 | 2 | 0.222 | 1.37 | 1.54 |
| Lu3–Ge | 2.911 | 2 | 0.227 | 1.37 | 1.54 |
| Lu6–Ge | 2.935 | 2 | 0.217 | 1.38 | 1.56 |
| Lu4–Ge | 2.962 | 2 | 0.206 | 1.39 | 1.57 |
| Lu1–Ge | 3.025 | 2 | 0.182 | 1.42 | 1.60 |
| Lu4–Ge | 3.076 | 2 | 0.185 | 1.41 | 1.66 |
| Lu5–Ge | 3.100 | 2 | 0.183 | 1.43 | 1.67 |
| Lu6–Ge | 3.318 | 2 | 0.142 | 1.49 | 1.82 |
| Lu2–Lu2 | 3.191 | 1 | 0.116 | 1.60 | 1.60 |
| Lu1–Lu1 | 3.249 | 1 | 0.117 | 1.62 | 1.62 |
| Lu1–Lu5 | 3.300 | 2 | 0.102 | 1.65 | 1.65 |
| Lu4–Lu4 | 3.300 | 1 | 0.121 | 1.65 | 1.65 |
| Lu3–Lu5 | 3.319 | 2 | 0.104 | 1.63 | 1.69 |
| Lu4–Lu5 | 3.322 | 2 | 0.104 | 1.66 | 1.66 |
| Lu4–Lu6 | 3.357 | 2 | 0.109 | 1.68 | 1.68 |
| Lu4–Lu6 | 3.374 | 2 | 0.111 | 1.69 | 1.69 |
| Lu1–Lu5 | 3.380 | 2 | 0.106 | 1.69 | 1.69 |
| Lu3–Lu6 | 3.416 | 2 | 0.089 | 1.69 | 1.73 |
| Lu1–Lu5 | 3.417 | 2 | 0.122 | 1.67 | 1.74 |
| Lu1–Lu4 | 3.433 | 2 | 0.102 | 1.68 | 1.75 |
| Lu6–Lu6 | 3.433 | 2 | 0.117 | 1.72 | 1.72 |
| Lu2–Lu4 | 3.441 | 2 | 0.116 | 1.65 | 1.79 |
| Lu3–Lu3 | 3.448 | 1 | 0.117 | 1.72 | 1.72 |
| Lu2–Lu5 | 3.472 | 2 | 0.108 | 1.70 | 1.77 |
| Lu2–Lu6 | 3.479 | 2 | 0.131 | 1.70 | 1.77 |
| Lu3–Lu5 | 3.483 | 2 | 0.110 | 1.74 | 1.74 |
| Lu2–Lu6 | 3.487 | 2 | 0.091 | 1.74 | 1.74 |
| Lu3–Lu4 | 3.504 | 2 | 0.104 | 1.72 | 1.79 |
| Lu2–Lu6 | 3.509 | 2 | 0.116 | 1.75 | 1.75 |
| Lu3–Lu4 | 3.519 | 2 | 0.101 | 1.76 | 1.76 |
| Lu2–Lu3 | 3.523 | 2 | 0.098 | 1.76 | 1.76 |
| Lu5–Lu5 | 3.527 | 2 | 0.122 | 1.76 | 1.76 |
| Lu1–Lu2 | 3.622 | 2 | 0.105 | 1.81 | 1.81 |
| Lu1–Lu2 | 3.707 | 2 | 0.113 | 1.89 | 1.82 |
| Lu1–Lu6 | 3.717 | 2 | 0.091 | 1.78 | 1.93 |
| Lu2–Lu5 | 3.734 | 2 | 0.114 | 1.79 | 1.94 |
| Lu1–Lu2 | 3.745 | 2 | 0.121 | 1.91 | 1.84 |
| Lu1–Lu2 | 3.828 | 2 | 0.103 | 1.95 | 1.88 |
| Lu1–Lu6 | 3.903 | 2 | 0.099 | 1.83 | 2.07 |

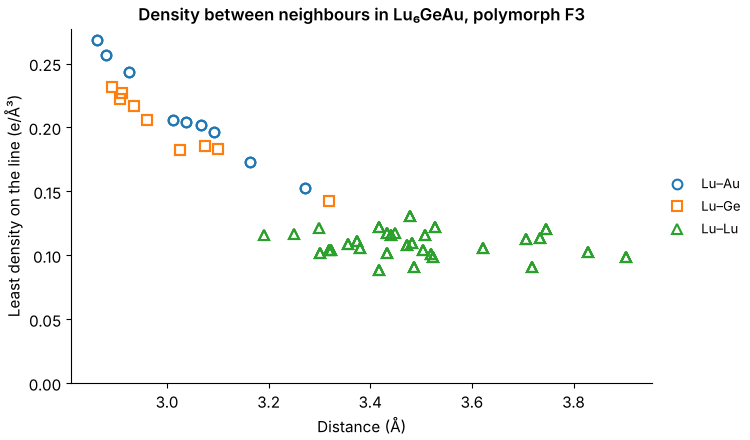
The least electron density on the straight line between each pair of neighbours, against their distance.

This is the density in e/Å³ along the densest contact of each pair of elements, against the share of the way from the first atom to the second.

| Share | Lu–Au, 2.86 Å | Lu–Ge, 2.89 Å | Lu–Lu, 3.48 Å |
| --- | --- | --- | --- |
| 0.15 | 20.5 | 19.7 | 9.71 |
| 0.20 | 6.97 | 6.74 | 3.37 |
| 0.25 | 2.98 | 2.86 | 1.2 |
| 0.30 | 1.28 | 1.22 | 0.458 |
| 0.35 | 0.594 | 0.56 | 0.219 |
| 0.40 | 0.338 | 0.308 | 0.151 |
| 0.45 | 0.27 | 0.238 | 0.134 |
| 0.50 | 0.289 | 0.237 | 0.131 |
| 0.55 | 0.369 | 0.271 | 0.136 |
| 0.60 | 0.535 | 0.335 | 0.157 |
| 0.65 | 0.884 | 0.442 | 0.226 |
| 0.70 | 1.68 | 0.628 | 0.467 |
| 0.75 | 3.58 | 1.15 | 1.21 |
| 0.80 | 8.18 | 3.25 | 3.36 |
| 0.85 | 19.5 | 13.1 | 9.69 |

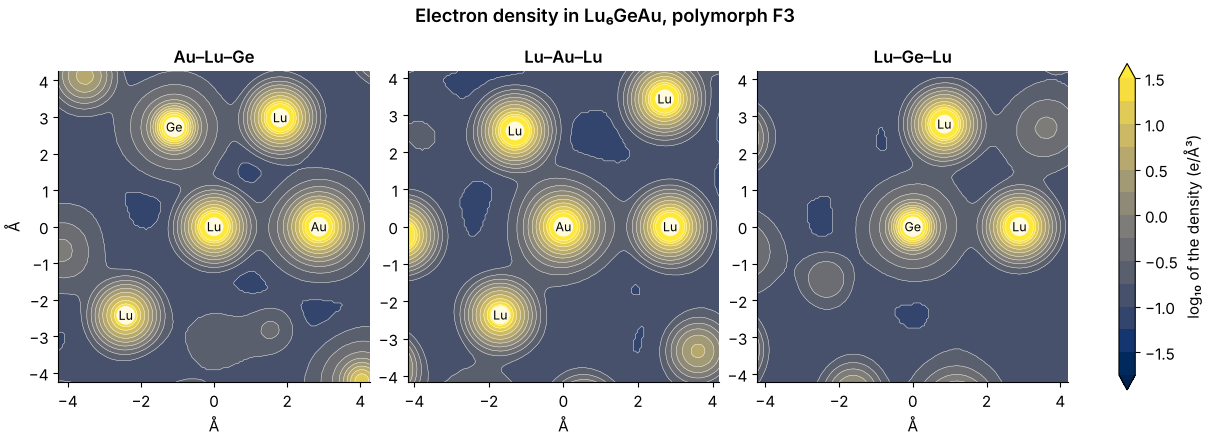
The density of all electrons in planes through Au–Lu–Ge, Lu–Au–Lu and Lu–Ge–Lu, with contours a quarter of a decade apart. Atoms within 0.35 Å of a plane are labelled.

The electron localisation function, ELF, is near 1 where electrons pair, 0.5 in a uniform gas, and near 0 between closed shells. It was found from the smooth valence orbitals on a grid of 36×54×54 points, so it is only qualitative near a nucleus, and means nothing inside the cores. These are its values along the same lines.

| Share | Lu–Au | Lu–Ge | Lu–Lu |
| --- | --- | --- | --- |
| 0.25 | 0.59 | 0.60 | 0.46 |
| 0.30 | 0.43 | 0.45 | 0.24 |
| 0.35 | 0.24 | 0.25 | 0.12 |
| 0.40 | 0.13 | 0.14 | 0.14 |
| 0.45 | 0.14 | 0.15 | 0.28 |
| 0.50 | 0.28 | 0.33 | 0.39 |
| 0.55 | 0.39 | 0.53 | 0.30 |
| 0.60 | 0.40 | 0.59 | 0.16 |
| 0.65 | 0.41 | 0.50 | 0.13 |
| 0.70 | 0.46 | 0.39 | 0.24 |
| 0.75 | 0.54 | 0.31 | 0.44 |

| Pair | Mean ELF where the density is least |
| --- | --- |
| Lu–Au | 0.17 |
| Lu–Ge | 0.20 |
| Lu–Lu | 0.22 |

Its maxima above 0.6 that lie over 0.45 Å from every nucleus mark bonding pairs, lone pairs, or the closed outer shell of an anion or a cation. One this close to a heavy atom can lie inside its core. In a void with almost no density the function is unreliable. This is the highest beside each site.

| Nearest site | ELF | Fractional position | Distance (Å) | Next nearest | Its distance (Å) |
| --- | --- | --- | --- | --- | --- |
| Lu2 | 0.77 | 0.278 0.556 0.111 | 2.06 | Lu6 | 2.08 |
| Lu1 | 0.74 | 0.000 0.500 0.500 | 2.15 | Lu1 | 2.15 |
| Lu4 | 0.71 | 0.611 0.185 0.870 | 0.46 | Ge | 2.62 |
| Ge | 0.70 | 0.944 0.130 0.926 | 1.28 | Lu3 | 2.02 |
| Lu3 | 0.70 | 0.722 0.889 0.815 | 0.48 | Au | 2.41 |
| Lu5 | 0.68 | 0.083 0.944 0.389 | 2.05 | Lu5 | 2.21 |
| Au | 0.63 | 0.306 0.889 0.722 | 0.49 | Lu5 | 2.59 |

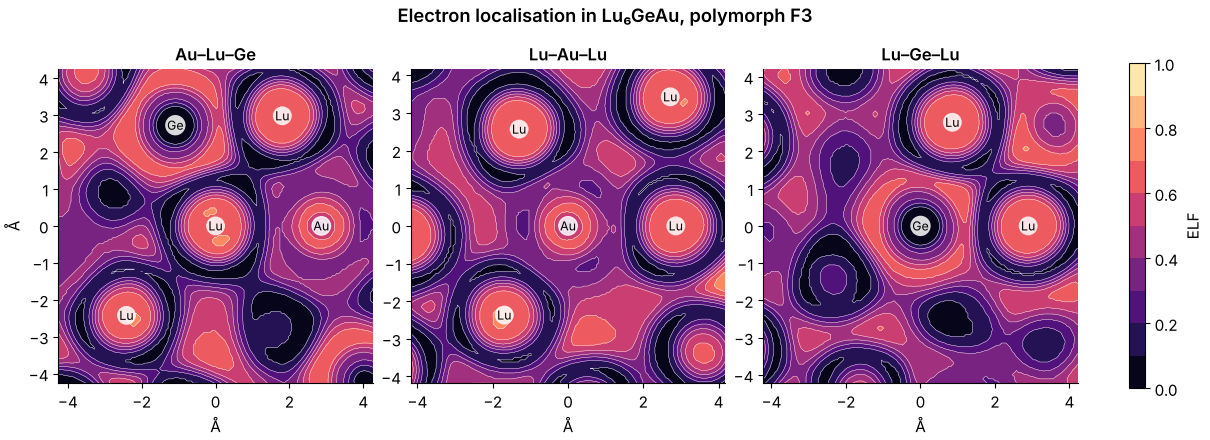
The electron localisation function of the valence electrons in planes through Au–Lu–Ge, Lu–Au–Lu and Lu–Ge–Lu. Atoms within 0.35 Å of a plane are labelled, and values inside their cores mean nothing. Any specks or ragged edges where the density is low are numerical noise.

VASP averages an electron's electrostatic energy in the smooth density over a small sphere round each nucleus. Between atoms of one element, a lower energy tends to bind the core electrons more tightly. It isn't a core level, which also feels exchange and correlation, and the true shape of the atom's own shells inside its sphere. So calculated core levels can split by more or less. These are VASP's values in eV, with the atoms in order of atomic number.

```
 average (electrostatic) potential at core
       1 -35.3565       2 -35.3565       3 -40.4389       4 -40.4390       5 -40.2825
       6 -40.2825       7 -40.3635       8 -40.3635       9 -40.4215      10 -40.4215
      11 -40.3225      12 -40.3225      13 -40.3747      14 -40.3747      15 -97.9315
      16 -97.9315
```

| Site | Energy at the core (eV) | Below the element's mean (eV) | Madelung potential of the Bader charges (V) |
| --- | --- | --- | --- |
| Lu1 | -40.439 | +0.07 | -3.31 |
| Lu2 | -40.282 | -0.08 | -3.13 |
| Lu3 | -40.364 | 0.00 | -11.93 |
| Lu4 | -40.422 | +0.05 | -10.05 |
| Lu5 | -40.322 | -0.04 | -5.70 |
| Lu6 | -40.375 | +0.01 | -6.00 |
| Ge | -35.356 | 0.00 | +17.29 |
| Au | -97.931 | 0.00 | +18.35 |

The Madelung potentials are Ewald sums over point charges at the other nuclei. A higher one binds electrons more tightly, but it leaves out the atom's own charge and the shapes of its neighbours, so it need not follow small shifts. Their energy, E = ½ Σ qV, is -7.93 eV per atom with the Bader charges.

## Thermal expansion and heat capacity of polymorph F3

The phonons here are calculated in the learned interatomic potential that was used for the structure search.

A harmonic crystal doesn't expand. A real one does because its frequencies change with strain, so that straining it can lower the phonons' free energy at the cost of some elastic energy. Two routes are taken. The first expands to first order about the static structure, which gives every direction. The second finds the least of the free energy over several volumes, which also gives the bulk modulus against temperature, but it keeps the static shape of the cell at each volume. Neither includes the change of frequency that the phonons' own amplitudes bring.

Polymorph F3's values are those of ordering F3-1 (C2, 16 atoms) alone. It stands for 100% of the weight at 300 K, which is its own and that of any other orderings that weren't calculated and are assigned to it. It is periodic, so disorder among the sites isn't included.

### Polymorph F3

The ordering (C2, 16 atoms) was taken from DFT and relaxed again in the learned potential, since phonons need a structure at rest in the forces that are used. Its volume went from 25.250 to 25.230 Å³ per atom, a change of −0.1%, and the furthest that an atom moved within the cell was 0.046 Å. The conventional cell is then a = 16.286, b = 5.888 and c = 11.198 Å, with α = 90.0°, β = 131.2° and γ = 90.0°.

The force constants come from moving each of the 16 atoms of the primitive cell by ±0.02 Å along three axes, in a supercell of 1616 atoms whose shortest repeat is 36.6 Å. On a mesh of 14×8×8 wave vectors, which avoids Γ, the frequencies reach 5.41 THz and average 2.72 THz. The lowest is 0.16 THz, so none is imaginary.

The mesh's modes are spread as follows, per atom of the crystal. Each mode is divided among the elements by their shares of its kinetic energy.

| Frequency (THz) | All | Ge | Lu | Au |
| --- | --- | --- | --- | --- |
| 0.00 to 0.18 | 0.0003 | 0.0000 | 0.0002 | 0.0000 |
| 0.18 to 0.36 | 0.0027 | 0.0001 | 0.0021 | 0.0004 |
| 0.36 to 0.54 | 0.0066 | 0.0004 | 0.0052 | 0.0010 |
| 0.54 to 0.72 | 0.0155 | 0.0008 | 0.0124 | 0.0023 |
| 0.72 to 0.90 | 0.0310 | 0.0016 | 0.0248 | 0.0046 |
| 0.90 to 1.08 | 0.0685 | 0.0034 | 0.0551 | 0.0100 |
| 1.08 to 1.26 | 0.0811 | 0.0044 | 0.0640 | 0.0127 |
| 1.26 to 1.44 | 0.1229 | 0.0046 | 0.0981 | 0.0202 |
| 1.44 to 1.62 | 0.1265 | 0.0037 | 0.0992 | 0.0237 |
| 1.62 to 1.80 | 0.1532 | 0.0040 | 0.1220 | 0.0271 |
| 1.80 to 1.98 | 0.1893 | 0.0046 | 0.1561 | 0.0287 |
| 1.98 to 2.16 | 0.1914 | 0.0048 | 0.1558 | 0.0308 |
| 2.16 to 2.34 | 0.2393 | 0.0060 | 0.1845 | 0.0487 |
| 2.34 to 2.52 | 0.1794 | 0.0049 | 0.1433 | 0.0313 |
| 2.52 to 2.71 | 0.2034 | 0.0055 | 0.1665 | 0.0314 |
| 2.71 to 2.89 | 0.1897 | 0.0056 | 0.1590 | 0.0251 |
| 2.89 to 3.07 | 0.1655 | 0.0033 | 0.1453 | 0.0169 |
| 3.07 to 3.25 | 0.1466 | 0.0027 | 0.1317 | 0.0122 |
| 3.25 to 3.43 | 0.1882 | 0.0035 | 0.1652 | 0.0195 |
| 3.43 to 3.61 | 0.1836 | 0.0030 | 0.1636 | 0.0170 |
| 3.61 to 3.79 | 0.1405 | 0.0012 | 0.1284 | 0.0109 |
| 4.15 to 4.33 | 0.0625 | 0.0496 | 0.0127 | 0.0002 |
| 4.33 to 4.51 | 0.0625 | 0.0476 | 0.0148 | 0.0001 |
| 4.51 to 4.69 | 0.0010 | 0.0009 | 0.0001 | 0.0000 |
| 4.69 to 4.87 | 0.1240 | 0.1029 | 0.0210 | 0.0001 |
| 5.23 to 5.41 | 0.1250 | 0.1061 | 0.0189 | 0.0001 |

#### Heat capacity and entropy

With x = hν/kT, a mode adds k·x²eˣ/(eˣ − 1)² to the heat capacity, k[x/(eˣ − 1) − ln(1 − e⁻ˣ)] to the entropy, and hν/2 + kT ln(1 − e⁻ˣ) to the free energy. These are averaged over the mesh, and given per atom. The mean square frequency is 8.61 THz², which corresponds to a Debye temperature of (h/k)·√(5⟨ν²⟩/3) = 182 K.

| T (K) | Free energy (meV) | Energy (meV) | Entropy (k) | Cv (k) | Cv (J/(g K)) |
| --- | --- | --- | --- | --- | --- |
| 0 | 16.90 | 16.90 | 0.0000 | 0.0000 | 0.0000 |
| 30 | 16.58 | 17.72 | 0.4430 | 0.9648 | 0.0486 |
| 40 | 16.05 | 18.76 | 0.7859 | 1.4240 | 0.0718 |
| 50 | 15.22 | 20.15 | 1.1436 | 1.7781 | 0.0896 |
| 75 | 11.83 | 24.62 | 1.9789 | 2.3117 | 0.1165 |
| 100 | 6.79 | 29.92 | 2.6837 | 2.5722 | 0.1297 |
| 125 | 0.35 | 35.62 | 3.2742 | 2.7121 | 0.1367 |
| 150 | −7.26 | 41.56 | 3.7766 | 2.7943 | 0.1409 |
| 200 | −25.36 | 53.81 | 4.5940 | 2.8809 | 0.1452 |
| 250 | −46.60 | 66.32 | 5.2418 | 2.9227 | 0.1473 |
| 300 | −70.37 | 78.97 | 5.7769 | 2.9459 | 0.1485 |
| 350 | −96.27 | 91.70 | 6.2322 | 2.9601 | 0.1492 |
| 400 | −123.99 | 104.47 | 6.6281 | 2.9693 | 0.1497 |
| 450 | −153.32 | 117.28 | 6.9782 | 2.9757 | 0.1500 |
| 500 | −184.07 | 130.11 | 7.2920 | 2.9803 | 0.1502 |
| 600 | −249.33 | 155.82 | 7.8359 | 2.9863 | 0.1506 |
| 700 | −318.89 | 181.57 | 8.2966 | 2.9899 | 0.1507 |
| 800 | −392.14 | 207.35 | 8.6960 | 2.9923 | 0.1509 |
| 900 | −468.62 | 233.14 | 9.0485 | 2.9939 | 0.1509 |
| 1000 | −547.98 | 258.95 | 9.3640 | 2.9951 | 0.1510 |

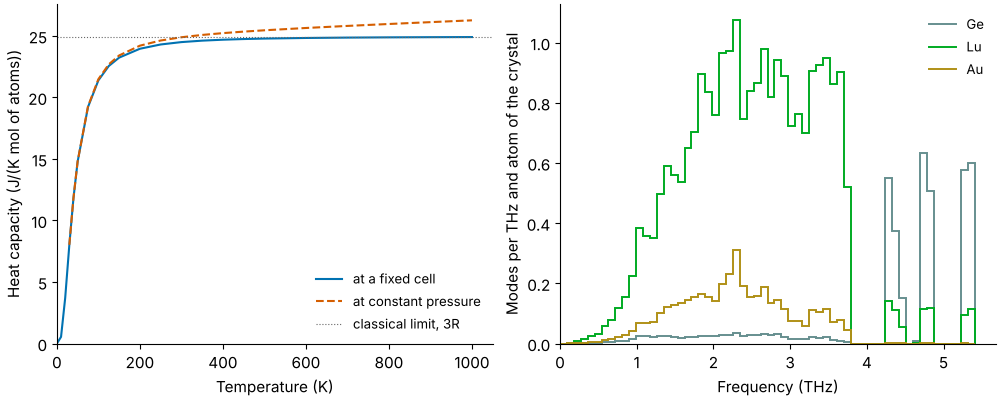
The lattice's heat capacity in F3 (left), and the density of the phonons from which it comes, divided among the elements by their shares of each mode's kinetic energy (right).

#### Stiffness

The cell was strained by ±0.6% in each of the six Voigt directions, with shears as engineering strains, and its atoms were relaxed each time. x, y and z are the Cartesian axes in which the conventional cell's unit vectors are a = (1.000, 0.000, 0.000), b = (0.000, 1.000, 0.000), c = (−0.659, 0.000, 0.752). Stresses are in GPa, and positive in tension.

| Strain | xx | yy | zz | yz | xz | xy | Energy (meV/atom) | Largest shift (Å) |
| --- | --- | --- | --- | --- | --- | --- | --- | --- |
| +xx | 0.713 | 0.267 | 0.229 | 0.000 | 0.018 | 0.000 | 0.339 | 0.007 |
| −xx | −0.739 | −0.275 | −0.238 | 0.000 | −0.018 | 0.000 | 0.347 | 0.007 |
| +yy | 0.266 | 0.643 | 0.283 | 0.000 | −0.027 | 0.000 | 0.306 | 0.006 |
| −yy | −0.276 | −0.668 | −0.293 | 0.000 | 0.028 | 0.000 | 0.314 | 0.006 |
| +zz | 0.230 | 0.283 | 0.714 | 0.000 | −0.006 | 0.000 | 0.339 | 0.007 |
| −zz | −0.236 | −0.292 | −0.741 | 0.000 | 0.006 | 0.000 | 0.348 | 0.006 |
| +yz | −0.001 | −0.001 | −0.001 | 0.158 | 0.001 | 0.015 | 0.075 | 0.007 |
| −yz | −0.001 | −0.001 | −0.001 | −0.158 | 0.001 | −0.015 | 0.074 | 0.007 |
| +xz | 0.016 | −0.029 | −0.006 | 0.000 | 0.128 | 0.000 | 0.060 | 0.005 |
| −xz | −0.019 | 0.027 | 0.006 | 0.000 | −0.125 | 0.000 | 0.059 | 0.005 |
| +xy | −0.002 | −0.002 | −0.001 | 0.015 | 0.000 | 0.148 | 0.070 | 0.007 |
| −xy | −0.002 | −0.002 | −0.001 | −0.015 | 0.000 | −0.148 | 0.070 | 0.007 |

Each column of the stiffness is the difference between two such stresses over 0.012. So C₁₁ = (0.713 − (−0.739))/0.012 = 121.0 GPa. Making the matrix symmetric and giving it the relaxed structure's symmetry changes no entry by more than 0.1 GPa.

| C (GPa) | xx | yy | zz | yz | xz | xy |
| --- | --- | --- | --- | --- | --- | --- |
| xx | 121.0 | 45.2 | 38.9 | 0.0 | 3.0 | 0.0 |
| yy | 45.2 | 109.2 | 47.9 | 0.0 | −4.6 | 0.0 |
| zz | 38.9 | 47.9 | 121.2 | 0.0 | −1.0 | 0.0 |
| yz | 0.0 | 0.0 | 0.0 | 26.3 | 0.0 | 2.4 |
| xz | 3.0 | −4.6 | −1.0 | 0.0 | 21.1 | 0.0 |
| xy | 0.0 | 0.0 | 0.0 | 2.4 | 0.0 | 24.7 |

Its least eigenvalue is 20.5 GPa, so it resists every strain. Its inverse is the compliance S, and one over the sum of S's upper left nine entries is the static bulk modulus under even pressure, 68.3 GPa.

#### Grüneisen parameters

The force constants were calculated again in each of the twelve strained cells. A mode with eigenvector e and angular frequency ω then has γᵢ = −⟨e|∂D/∂εᵢ|e⟩/(2ω²) = −∂ln ω/∂εᵢ, where D is the dynamical matrix, and its volume parameter is the mean of γ along x, y and z. The optical modes at Γ are these. Each tensor is given the relaxed structure's symmetry, since a supercell can have less. Modes within 0.005 THz share their mean.

| Mode | THz | Mostly | γ xx | γ yy | γ zz | γ volume |
| --- | --- | --- | --- | --- | --- | --- |
| 4 | 1.08 | Lu 78% | 3.74 | 1.98 | −0.03 | 1.90 |
| 5 | 1.28 | Lu 83% | 1.24 | 2.40 | 2.78 | 2.14 |
| 6 | 1.32 | Lu 97% | 1.06 | 1.25 | 0.30 | 0.87 |
| 7 | 1.54 | Lu 82% | 0.76 | 2.76 | −0.28 | 1.08 |
| 8 | 1.57 | Lu 58% | 1.93 | 0.90 | 1.74 | 1.52 |
| 9 | 1.64 | Lu 76% | 1.25 | 1.03 | 0.57 | 0.95 |
| 10 | 1.71 | Lu 78% | 1.53 | 1.59 | 1.45 | 1.52 |
| 11 | 1.82 | Lu 92% | 0.74 | 1.56 | 2.77 | 1.69 |
| 12 | 1.84 | Lu 78% | 1.26 | 1.13 | 0.64 | 1.01 |
| 13 | 1.99 | Lu 93% | 1.80 | 1.25 | 1.17 | 1.41 |
| 14 | 2.00 | Lu 92% | 2.04 | 1.92 | 0.35 | 1.44 |
| 15 | 2.05 | Lu 77% | 1.74 | 0.80 | 1.66 | 1.40 |
| 16 | 2.21 | Lu 72% | 1.37 | 1.00 | 1.55 | 1.30 |
| 17 | 2.21 | Lu 94% | 1.37 | 1.00 | 1.55 | 1.30 |
| 18 | 2.23 | Lu 76% | 0.86 | 1.88 | 0.04 | 0.93 |
| 19 | 2.36 | Lu 76% | 0.94 | 1.24 | 2.08 | 1.42 |
| 20 | 2.36 | Au 60% | 0.94 | 1.24 | 2.08 | 1.42 |
| 21 | 2.42 | Lu 78% | 1.14 | 1.52 | 2.87 | 1.84 |
| 22 | 2.45 | Lu 86% | 1.23 | 1.43 | 1.44 | 1.37 |
| 23 | 2.61 | Lu 63% | 1.45 | 1.52 | 1.19 | 1.39 |
| 24 | 2.62 | Lu 93% | 1.54 | 0.95 | 2.31 | 1.60 |
| 25 | 2.69 | Lu 86% | 1.04 | 1.59 | 1.01 | 1.22 |
| 26 | 2.69 | Lu 67% | 1.04 | 1.59 | 1.01 | 1.22 |
| 27 | 2.79 | Lu 85% | 2.74 | 1.00 | 1.04 | 1.59 |
| 28 | 2.87 | Lu 93% | 0.85 | 1.25 | 2.00 | 1.37 |
| 29 | 2.93 | Lu 88% | 1.70 | 0.91 | 1.71 | 1.44 |
| 30 | 2.98 | Lu 95% | 1.53 | 1.06 | 1.15 | 1.25 |
| 31 | 3.09 | Lu 86% | 1.16 | 1.38 | 1.61 | 1.38 |
| 32 | 3.21 | Lu 93% | 1.90 | 1.26 | 1.06 | 1.40 |
| 33 | 3.23 | Lu 95% | 1.45 | 1.55 | 1.64 | 1.55 |
| 34 | 3.26 | Lu 96% | 1.58 | 0.45 | 1.16 | 1.06 |
| 35 | 3.29 | Lu 75% | 2.30 | 1.84 | 1.27 | 1.80 |
| 36 | 3.31 | Lu 91% | 2.33 | 0.83 | 1.17 | 1.45 |
| 37 | 3.33 | Lu 82% | 1.67 | 1.39 | 1.87 | 1.65 |
| 38 | 3.35 | Lu 96% | 1.80 | 0.69 | 1.62 | 1.37 |
| 39 | 3.49 | Lu 78% | 1.90 | 1.59 | 1.36 | 1.61 |
| 40 | 3.59 | Lu 87% | 1.62 | 2.23 | 1.01 | 1.62 |
| 41 | 3.71 | Lu 96% | 1.69 | 1.00 | 1.63 | 1.44 |
| 42 | 3.71 | Lu 97% | 1.69 | 1.00 | 1.63 | 1.44 |
| 43 | 4.30 | Ge 77% | 1.76 | 1.75 | 2.16 | 1.89 |
| 44 | 4.40 | Ge 74% | 1.51 | 2.05 | 2.15 | 1.90 |
| 45 | 4.82 | Ge 82% | 1.79 | 2.87 | 0.57 | 1.74 |
| 46 | 4.82 | Ge 79% | 1.79 | 2.87 | 0.57 | 1.74 |
| 47 | 5.28 | Ge 87% | 2.44 | 0.81 | 1.01 | 1.42 |
| 48 | 5.38 | Ge 85% | 2.33 | 0.87 | 1.14 | 1.44 |

Over the whole mesh, with the branches numbered by frequency at each wave vector:

| Branch | Range (THz) | Mean γ | Its standard deviation | Heat capacity at 300 K (k) | Mostly |
| --- | --- | --- | --- | --- | --- |
| 1 | 0.16 to 1.11 | 1.00 | 0.22 | 0.998 | Lu 81% |
| 2 | 0.17 to 1.23 | 1.30 | 0.34 | 0.998 | Lu 79% |
| 3 | 0.29 to 1.31 | 1.55 | 0.32 | 0.997 | Lu 79% |
| 4 | 0.97 to 1.40 | 1.56 | 0.28 | 0.997 | Lu 79% |
| 5 | 1.19 to 1.47 | 1.56 | 0.25 | 0.996 | Lu 80% |
| 6 | 1.33 to 1.55 | 1.40 | 0.33 | 0.995 | Lu 80% |
| 7 | 1.39 to 1.63 | 1.43 | 0.24 | 0.995 | Lu 78% |
| 8 | 1.54 to 1.70 | 1.50 | 0.17 | 0.994 | Lu 80% |
| 9 | 1.63 to 1.78 | 1.46 | 0.18 | 0.994 | Lu 79% |
| 10 | 1.68 to 1.87 | 1.44 | 0.15 | 0.993 | Lu 79% |
| 11 | 1.77 to 1.91 | 1.46 | 0.14 | 0.993 | Lu 83% |
| 12 | 1.85 to 1.97 | 1.35 | 0.15 | 0.992 | Lu 82% |
| 13 | 1.92 to 2.02 | 1.34 | 0.12 | 0.992 | Lu 83% |
| 14 | 1.99 to 2.10 | 1.39 | 0.13 | 0.991 | Lu 82% |
| 15 | 2.05 to 2.17 | 1.39 | 0.13 | 0.991 | Lu 81% |
| 16 | 2.09 to 2.21 | 1.40 | 0.12 | 0.990 | Lu 81% |
| 17 | 2.14 to 2.25 | 1.34 | 0.17 | 0.990 | Lu 79% |
| 18 | 2.20 to 2.30 | 1.39 | 0.12 | 0.989 | Lu 78% |
| 19 | 2.23 to 2.35 | 1.42 | 0.12 | 0.989 | Lu 76% |
| 20 | 2.28 to 2.39 | 1.47 | 0.17 | 0.988 | Lu 75% |
| 21 | 2.32 to 2.47 | 1.40 | 0.14 | 0.988 | Lu 78% |
| 22 | 2.40 to 2.52 | 1.39 | 0.11 | 0.987 | Lu 81% |
| 23 | 2.46 to 2.60 | 1.38 | 0.11 | 0.987 | Lu 84% |
| 24 | 2.53 to 2.65 | 1.40 | 0.11 | 0.986 | Lu 81% |
| 25 | 2.58 to 2.70 | 1.36 | 0.11 | 0.985 | Lu 82% |
| 26 | 2.63 to 2.75 | 1.37 | 0.10 | 0.985 | Lu 82% |
| 27 | 2.66 to 2.80 | 1.42 | 0.14 | 0.984 | Lu 84% |
| 28 | 2.73 to 2.90 | 1.38 | 0.10 | 0.983 | Lu 83% |
| 29 | 2.80 to 2.96 | 1.41 | 0.09 | 0.983 | Lu 85% |
| 30 | 2.84 to 2.99 | 1.40 | 0.10 | 0.982 | Lu 87% |
| 31 | 2.91 to 3.11 | 1.34 | 0.09 | 0.981 | Lu 89% |
| 32 | 2.98 to 3.18 | 1.40 | 0.07 | 0.980 | Lu 90% |
| 33 | 3.05 to 3.24 | 1.44 | 0.09 | 0.979 | Lu 89% |
| 34 | 3.12 to 3.29 | 1.45 | 0.07 | 0.978 | Lu 90% |
| 35 | 3.24 to 3.34 | 1.50 | 0.10 | 0.977 | Lu 87% |
| 36 | 3.29 to 3.39 | 1.53 | 0.08 | 0.976 | Lu 87% |
| 37 | 3.34 to 3.47 | 1.50 | 0.07 | 0.976 | Lu 89% |
| 38 | 3.36 to 3.52 | 1.49 | 0.07 | 0.975 | Lu 88% |
| 39 | 3.46 to 3.56 | 1.48 | 0.09 | 0.974 | Lu 89% |
| 40 | 3.55 to 3.65 | 1.44 | 0.11 | 0.973 | Lu 92% |
| 41 | 3.65 to 3.70 | 1.57 | 0.05 | 0.972 | Lu 90% |
| 42 | 3.68 to 3.75 | 1.57 | 0.05 | 0.971 | Lu 92% |
| 43 | 4.26 to 4.30 | 1.82 | 0.04 | 0.962 | Ge 79% |
| 44 | 4.36 to 4.45 | 1.90 | 0.02 | 0.960 | Ge 76% |
| 45 | 4.69 to 4.83 | 1.67 | 0.05 | 0.953 | Ge 84% |
| 46 | 4.72 to 4.85 | 1.68 | 0.04 | 0.953 | Ge 82% |
| 47 | 5.28 to 5.32 | 1.44 | 0.02 | 0.942 | Ge 86% |
| 48 | 5.38 to 5.41 | 1.45 | 0.01 | 0.940 | Ge 84% |

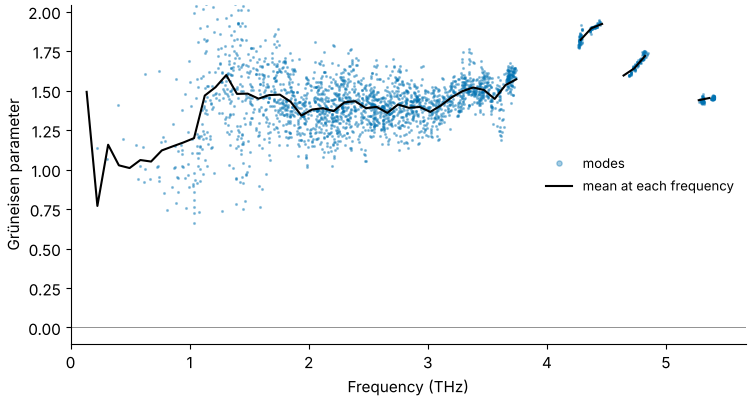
The volume Grüneisen parameters of 2,500 modes of F3 picked at random from the mesh, of which 13 lie outside the plot. A positive one softens as the crystal swells. Modes with a negative one hold 0.0% of the heat capacity at 300 K.

#### Expansion to first order

Warming at a fixed cell builds up a thermal pressure, positive in compression, whose slope with temperature is Σ c·γᵢ/V over the modes, where c is a mode's heat capacity. Letting the cell yield turns that into α = S·Σ c·γ/V. At 300 K, Cv = 2.9459 k per atom and V = 25.230 Å³ per atom, so Cv/V = 1.6121 MPa/K.

| Direction | γ, weighted by heat capacity | Thermal pressure's slope (MPa/K) | α (10⁻⁶/K) |
| --- | --- | --- | --- |
| xx | 1.559 | 2.512 | 14.40 |
| yy | 1.384 | 2.231 | 9.20 |
| zz | 1.413 | 2.277 | 10.39 |
| yz | 0.000 | 0.000 | 0.00 |
| xz | −0.224 | −0.362 | −16.63 |
| xy | 0.000 | 0.000 | 0.00 |

The first three add up to a volume coefficient of 34.0×10⁻⁶/K, and the shears are engineering strains. The tensor's principal values are 3.8, 9.2, 20.9×10⁻⁶/K. Zero-point motion alone swells the static cell by 0.23% in volume. The heat capacity at constant pressure adds T·V·α·C·α, which is 0.0474 k per atom at 300 K.

| T (K) | γ = αBV/Cv | α along a (10⁻⁶/K) | along b | along c | α volume | Volume over the static one (%) | Cp (J/(K mol of atoms)) |
| --- | --- | --- | --- | --- | --- | --- | --- |
| 30 | 1.402 | 4.06 | 2.99 | 5.01 | 10.84 | 0.241 | 8.026 |
| 40 | 1.412 | 6.24 | 4.41 | 8.25 | 16.10 | 0.255 | 11.851 |
| 50 | 1.419 | 8.01 | 5.51 | 10.94 | 20.20 | 0.273 | 14.806 |
| 75 | 1.429 | 10.83 | 7.18 | 15.17 | 26.46 | 0.332 | 19.279 |
| 100 | 1.434 | 12.26 | 8.01 | 17.29 | 29.54 | 0.403 | 21.485 |
| 125 | 1.436 | 13.05 | 8.46 | 18.44 | 31.20 | 0.479 | 22.687 |
| 150 | 1.438 | 13.52 | 8.72 | 19.12 | 32.18 | 0.558 | 23.409 |
| 200 | 1.439 | 14.02 | 8.99 | 19.84 | 33.21 | 0.722 | 24.203 |
| 250 | 1.440 | 14.26 | 9.13 | 20.18 | 33.71 | 0.889 | 24.623 |
| 300 | 1.440 | 14.40 | 9.20 | 20.37 | 33.99 | 1.059 | 24.887 |
| 350 | 1.441 | 14.48 | 9.25 | 20.49 | 34.16 | 1.229 | 25.075 |
| 400 | 1.441 | 14.53 | 9.28 | 20.57 | 34.27 | 1.400 | 25.222 |
| 450 | 1.441 | 14.57 | 9.30 | 20.62 | 34.35 | 1.572 | 25.345 |
| 500 | 1.441 | 14.60 | 9.31 | 20.66 | 34.40 | 1.744 | 25.452 |
| 600 | 1.441 | 14.63 | 9.33 | 20.71 | 34.47 | 2.088 | 25.640 |
| 700 | 1.441 | 14.65 | 9.34 | 20.74 | 34.52 | 2.433 | 25.808 |
| 800 | 1.441 | 14.67 | 9.35 | 20.76 | 34.54 | 2.778 | 25.965 |
| 900 | 1.441 | 14.68 | 9.36 | 20.77 | 34.56 | 3.124 | 26.115 |
| 1000 | 1.441 | 14.68 | 9.36 | 20.78 | 34.58 | 3.470 | 26.262 |

Under 30 K the mesh is too coarse for the few modes that count.

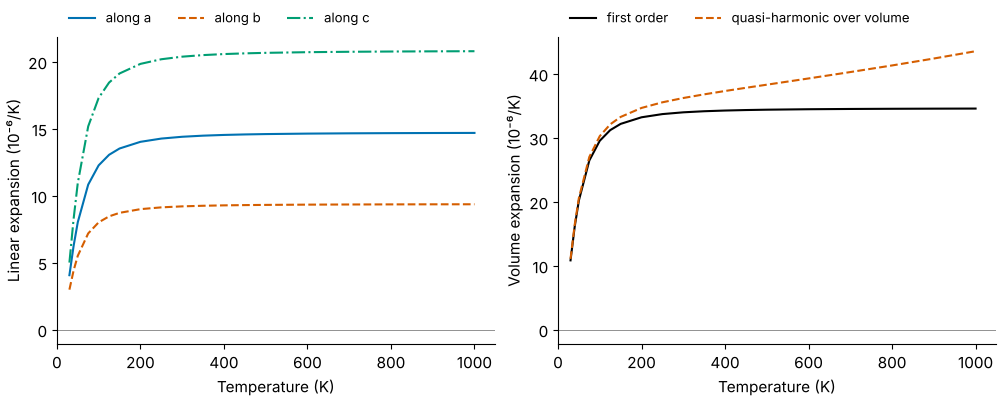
The coefficients of thermal expansion of F3, along the conventional cell's axes to first order (left) and of its volume (right). The quasi-harmonic curve ends where its least free energy leaves the volumes in the fit, or at 1,000 K.

#### The quasi-harmonic approximation over volume

At each of these volumes the cell's shape and the atoms were relaxed in the static potential, and the phonons were calculated again. Energies are in meV per atom, the static one being measured from the static minimum.

| Change (%) | Volume (Å³/atom) | Static energy | Static pressure (GPa) | Lowest mode (THz) | Mean (THz) | Phonons' free energy at 0 K | 300 K | 600 K | 900 K | In the fit |
| --- | --- | --- | --- | --- | --- | --- | --- | --- | --- | --- |
| −3.5 | 24.347 | 6.98 | 2.605 | 0.16 | 2.868 | 17.79 | −66.43 | −241.55 | −456.99 | yes |
| −2.0 | 24.726 | 2.22 | 1.434 | 0.16 | 2.806 | 17.41 | −68.11 | −244.86 | −461.94 | yes |
| −1.0 | 24.978 | 0.55 | 0.700 | 0.16 | 2.765 | 17.15 | −69.23 | −247.08 | −465.26 | yes |
| 0.0 | 25.230 | 0.00 | 0.000 | 0.16 | 2.725 | 16.90 | −70.37 | −249.33 | −468.62 | yes |
| 1.0 | 25.483 | 0.53 | −0.667 | 0.16 | 2.686 | 16.66 | −71.50 | −251.56 | −471.96 | yes |
| 2.0 | 25.735 | 2.08 | −1.303 | 0.15 | 2.647 | 16.42 | −72.64 | −253.80 | −475.31 | yes |
| 3.5 | 26.113 | 6.24 | −2.202 | 0.15 | 2.588 | 16.06 | −74.39 | −257.26 | −480.50 | yes |
| 5.0 | 26.492 | 12.44 | −3.037 | 0.15 | 2.530 | 15.70 | −76.21 | −260.84 | −485.86 | yes |
| 7.0 | 26.996 | 23.63 | −4.057 | 0.15 | 2.455 | 15.23 | −78.61 | −265.60 | −492.97 | yes |
| 9.5 | 27.627 | 41.90 | −5.200 | 0.14 | 2.365 | 14.67 | −81.63 | −271.58 | −501.93 | yes |

The static energy is fitted by a third-order Birch–Murnaghan curve, which gives the calculated pressures within 0.01 GPa, and the phonons' free energy by a parabola, which misses it at 300 K by at most 0.024 meV per atom. Their sum F is least at the equilibrium volume. There B = V·∂²F/∂V², α = (∂s/∂V)/B with s the entropy, and Cp = Cv + T·V·B·α².

| T (K) | Volume (Å³/atom) | B (GPa) | α volume (10⁻⁶/K) | The same to first order | Cp (J/(K mol of atoms)) |
| --- | --- | --- | --- | --- | --- |
| 0 | 25.2886 | 67.9 | 0.0 | 0.0 | 0.000 |
| 50 | 25.2992 | 67.7 | 20.6 | 20.2 | 14.855 |
| 75 | 25.3148 | 67.4 | 27.0 | 26.5 | 19.320 |
| 100 | 25.3329 | 67.2 | 30.3 | 29.5 | 21.516 |
| 125 | 25.3525 | 66.9 | 32.1 | 31.2 | 22.712 |
| 150 | 25.3730 | 66.6 | 33.3 | 32.2 | 23.428 |
| 200 | 25.4165 | 66.0 | 34.7 | 33.2 | 24.216 |
| 250 | 25.4608 | 65.5 | 35.6 | 33.7 | 24.634 |
| 300 | 25.5067 | 64.9 | 36.2 | 34.0 | 24.900 |
| 350 | 25.5534 | 64.3 | 36.8 | 34.2 | 25.092 |
| 400 | 25.6010 | 63.7 | 37.3 | 34.3 | 25.246 |
| 450 | 25.6494 | 63.1 | 37.8 | 34.3 | 25.379 |
| 500 | 25.6977 | 62.5 | 38.3 | 34.4 | 25.498 |
| 600 | 25.7978 | 61.3 | 39.3 | 34.5 | 25.719 |
| 700 | 25.9011 | 60.1 | 40.3 | 34.5 | 25.931 |
| 800 | 26.0069 | 58.8 | 41.3 | 34.5 | 26.144 |
| 900 | 26.1159 | 57.6 | 42.4 | 34.6 | 26.364 |
| 1000 | 26.2283 | 56.3 | 43.5 | 34.6 | 26.594 |

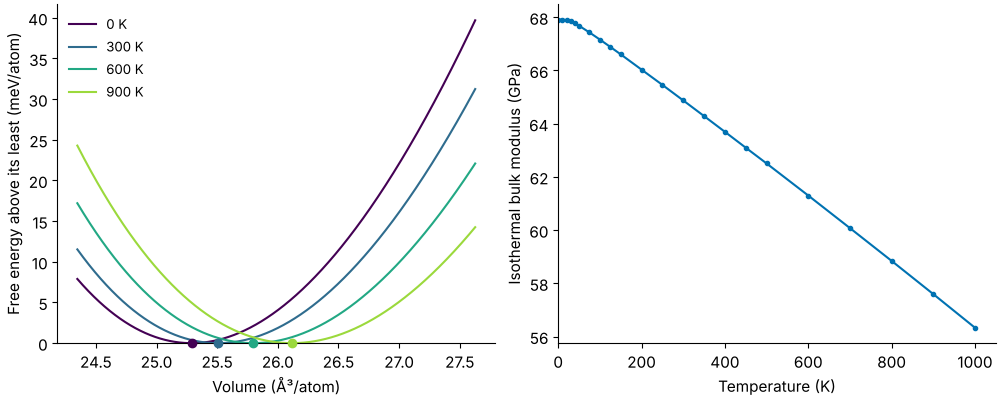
The fitted quasi-harmonic free energy of F3 against volume, each curve measured from its own lowest value, with a dot on each minimum that lies inside the range (left). The bulk modulus is the curvature at the minimum (right).

#### Error bars

The first-order calculation was repeated with a supercell of 720 atoms, a mesh of 10×6×6 and strains of ±1.0%. Its lowest mode is 0.21 THz. At 300 K the two runs give the following.

| Run | α along a (10⁻⁶/K) | along b | along c | α volume | γ = αBV/Cv | Static B (GPa) | Cp (J/(K mol of atoms)) | Entropy (J/(K mol of atoms)) |
| --- | --- | --- | --- | --- | --- | --- | --- | --- |
| Main | 14.40 | 9.20 | 20.37 | 33.99 | 1.44 | 68.31 | 24.89 | 48.03 |
| Repeated | 14.46 | 9.04 | 20.69 | 33.89 | 1.44 | 68.34 | 24.89 | 48.03 |

The fit over volume was repeated without an outer volume.

| Fit | B (GPa) | α volume (10⁻⁶/K) |
| --- | --- | --- |
| All volumes | 64.87 | 36.23 |
| Without the smallest | 64.90 | 36.18 |
| Without the largest | 64.78 | 36.29 |

The potential was tested against r²SCAN+rVV10 in a cell of 16 atoms of F3, at rest and with every atom moved at random by about 0.06 Å along each axis, one way and then the opposite way. The part of the forces that changes sign is harmonic, and the part that keeps its sign is anharmonic.

| Part | DFT's rms force (eV/Å) | The potential's over DFT's, by least squares | Rms miss |
| --- | --- | --- | --- |
| Harmonic | 0.3180 | 1.01 | 5% |
| Anharmonic | 0.0365 | 0.96 | 20% |

Scaling each set of constants to match DFT gives a further row. The expansion goes as the cubic constants over the square of the harmonic ones, γ as their plain ratio, B as the harmonic ones, and the entropy as −1.5R times their logarithm.

| Value | Source | Arithmetic | Change |
| --- | --- | --- | --- |
| Volume expansion, first order (10⁻⁶/K) | supercell, mesh and strain | 33.89 − 33.99 | −0.10 |
| Volume expansion, first order (10⁻⁶/K) | the two theories | 36.23 − 33.99 | 2.24 |
| Volume expansion, first order (10⁻⁶/K) | the overall force ratio to DFT | 33.99 × (1.01²/0.96 − 1) | 2.13 |
| Volume expansion, quasi-harmonic over volume (10⁻⁶/K) | the two theories | 33.99 − 36.23 | −2.24 |
| Volume expansion, quasi-harmonic over volume (10⁻⁶/K) | the fit's range | 36.29 − 36.23 | 0.06 |
| Volume expansion, quasi-harmonic over volume (10⁻⁶/K) | the overall force ratio to DFT | 36.23 × (1.01²/0.96 − 1) | 2.27 |
| Grüneisen parameter, αBV/Cv | supercell, mesh and strain | 1.44 − 1.44 | 0.00 |
| Grüneisen parameter, αBV/Cv | the two theories | 2.24 × 0.0424, which is BV/Cv in 10⁶ K | 0.09 |
| Grüneisen parameter, αBV/Cv | the overall force ratio to DFT | 1.44 × (1.01/0.96 − 1) | 0.08 |
| Cp (J/(K mol of atoms)) | supercell, mesh and strain | 24.89 − 24.89 | 0.00 |
| Cp (J/(K mol of atoms)) | the expansion's bar | 2 × 3.09/33.99 × 0.39, which is Cp − Cv | 0.07 |
| Vibrational entropy (J/(K mol of atoms)) | supercell, mesh and strain | 48.03 − 48.03 | 0.00 |
| Vibrational entropy (J/(K mol of atoms)) | the overall force ratio to DFT | 1.5R × ln 1.01 | 0.12 |
| Static bulk modulus (GPa) | supercell, mesh and strain | 68.34 − 68.31 | 0.03 |
| Static bulk modulus (GPa) | the overall force ratio to DFT | 68.31 × (1/1.01 − 1) | −0.68 |
| Bulk modulus, quasi-harmonic over volume (GPa) | the fit's range | 64.78 − 64.87 | −0.09 |
| Bulk modulus, quasi-harmonic over volume (GPa) | the overall force ratio to DFT | 64.87 × (1/1.01 − 1) | −0.64 |

A value's bar is the root of the sum of the squares of its changes, and at least one in the last place that is printed.

### The polymorph's values

| At 300 K | Value | Error bar | The bar covers |
| --- | --- | --- | --- |
| Volume expansion, first order (10⁻⁶/K) | 34.0 | ±3.1 | supercell, mesh and strain; the two theories; the overall force ratio to DFT |
| Volume expansion, quasi-harmonic over volume (10⁻⁶/K) | 36.2 | ±3.2 | the two theories; the fit's range; the overall force ratio to DFT |
| Grüneisen parameter, αBV/Cv | 1.44 | ±0.12 | supercell, mesh and strain; the two theories; the overall force ratio to DFT |
| Cp (J/(K mol of atoms)) | 24.89 | ±0.07 | supercell, mesh and strain; the expansion's bar |
| Vibrational entropy (J/(K mol of atoms)) | 48.03 | ±0.12 | supercell, mesh and strain; the overall force ratio to DFT |
| Static bulk modulus (GPa) | 68.3 | ±0.7 | supercell, mesh and strain; the overall force ratio to DFT |
| Bulk modulus, quasi-harmonic over volume (GPa) | 64.9 | ±0.6 | the fit's range; the overall force ratio to DFT |
| Cp (J/(g K)) | 0.151 | ±0.001 | supercell, mesh and strain; the expansion's bar |
| Debye temperature of the hot limit, from the mean square frequency (K) | 182 | not calculated | nothing |

The linear expansion of F3 at 300 K, to first order and in 10⁻⁶/K, is:

| Run | Along a | Along b | Along c | Least principal value | Middle | Greatest |
| --- | --- | --- | --- | --- | --- | --- |
| Main | 14.4 | 9.2 | 20.4 | 3.8 | 9.2 | 20.9 |
| Repeated with other settings | 14.5 | 9.0 | 20.7 | 3.6 | 9.0 | 21.3 |

No bar covers anharmonicity beyond the quasi-harmonic level or the functional's error. The test against DFT enters only as overall ratios of the forces in a fixed cell, and strains nothing, so the potential's error can be far over these bars, most of all in the bulk modulus. Values above room temperature assume that the phase survives. The electrons' heat capacity is left out.

## Thermal conductivity of the lattice of polymorph F3

The phonons here are calculated in the learned interatomic potential that was used for the structure search.

Phonons carry heat in two ways. Each mode travels as a particle until it is scattered, which gives κ = Σ c·v·v·τ/V from its heat capacity c, group velocity v and lifetime τ. Where branches lie closer together than their widths, heat also passes between them like a wave. That second part, the coherence, comes from the terms of the Green–Kubo formula that join two different branches at one wave vector, each weighted by a Lorentzian of their difference in frequency with the sum of their widths. It is negligible in simple crystals, but its share grows with temperature, and it can dominate in large or soft cells. Both need the modes' widths, and so the cubic part of the energy.

Polymorph F3's values are those of ordering F3-1 (C2, 16 atoms) alone. It stands for 100% of the weight at 300 K, which is its own and that of any other orderings that weren't calculated and are assigned to it. It is periodic, so disorder among the sites isn't included.

### Polymorph F3

The structure (16 atoms in the primitive cell) is at rest in the potential, and its harmonic constants come from a supercell of 1616 atoms.

#### How anharmonic it is

Six supercells were drawn at each temperature from the harmonic phonons' own distribution of displacements, with zero-point motion and without modes under 0.3 THz. The measure is the rms of the force that the harmonic constants miss, over the rms of the whole force. The test's supercell is smaller than the phonons', and has harmonic constants of its own. Perturbation theory is taken here to be rough where that passes 0.4.

| T (K) | All atoms | Ge | Lu | Au |
| --- | --- | --- | --- | --- |
| 100 | 0.133 | 0.139 | 0.128 | 0.153 |
| 300 | 0.232 | 0.233 | 0.220 | 0.294 |
| 600 | 0.315 | 0.354 | 0.300 | 0.345 |

#### Third-order force constants

Each atom of the primitive cell was moved by ±0.03 Å along each axis, together with each atom within 6.13 Å of it, in a supercell of 128 atoms. That took 22,176 supercells. From the force F on a third atom, Φ = −[F(+,+) − F(+,−) − F(−,+) + F(−,−)]/(4h²), where h is the step. The constants were kept for the 11,188 ordered sets of three atoms, the first in the primitive cell, that all lie within that range of one another. They should not depend on the order of the three, and averaging over the orders changed them by 1.90%. They should also sum to zero over any one atom, since moving the whole crystal costs nothing. The cut-off breaks that rule slightly, and restoring it changed them by 3.26%.

#### Widths

A mode decays into two others, or merges with one, at a rate given by the golden rule, and its width is that rate over 2π. The sum runs over a mesh of 432 wave vectors, of which 130 are distinct, with tetrahedra for the conservation of energy. Natural isotopes add a width that doesn't depend on temperature. Widths here are full widths in THz, and a lifetime is τ = 1/(2π × width). These are the optical modes at Γ. The rule fails for a mode that is wider than its frequency, and overstates the isotopes' width in a flat branch.

| Mode | THz | Width at 100 K | 300 K | 600 K | From isotopes | Lifetime at 300 K (ps) |
| --- | --- | --- | --- | --- | --- | --- |
| 4 | 1.08 | 0.0126 | 0.0409 | 0.0824 | 0.0000 | 3.89 |
| 5 | 1.28 | 0.0127 | 0.0411 | 0.0829 | 0.0000 | 3.87 |
| 6 | 1.32 | 0.0119 | 0.0386 | 0.0777 | 0.0000 | 4.12 |
| 7 | 1.54 | 0.0130 | 0.0422 | 0.0850 | 0.0000 | 3.77 |
| 8 | 1.57 | 0.0103 | 0.0334 | 0.0673 | 0.0000 | 4.76 |
| 9 | 1.64 | 0.0108 | 0.0347 | 0.0699 | 0.0000 | 4.58 |
| 10 | 1.71 | 0.0105 | 0.0338 | 0.0681 | 0.0000 | 4.70 |
| 11 | 1.82 | 0.0114 | 0.0373 | 0.0753 | 0.0000 | 4.26 |
| 12 | 1.84 | 0.0111 | 0.0357 | 0.0718 | 0.0000 | 4.46 |
| 13 | 1.99 | 0.0105 | 0.0341 | 0.0688 | 0.0000 | 4.66 |
| 14 | 2.00 | 0.0108 | 0.0343 | 0.0691 | 0.0000 | 4.63 |
| 15 | 2.05 | 0.0119 | 0.0384 | 0.0775 | 0.0000 | 4.14 |
| 16 | 2.21 | 0.0146 | 0.0454 | 0.0911 | 0.0000 | 3.51 |
| 17 | 2.21 | 0.0143 | 0.0449 | 0.0902 | 0.0000 | 3.55 |
| 18 | 2.23 | 0.0085 | 0.0271 | 0.0546 | 0.0000 | 5.86 |
| 19 | 2.36 | 0.0119 | 0.0369 | 0.0740 | 0.0000 | 4.31 |
| 20 | 2.36 | 0.0159 | 0.0481 | 0.0964 | 0.0000 | 3.30 |
| 21 | 2.42 | 0.0157 | 0.0488 | 0.0978 | 0.0000 | 3.26 |
| 22 | 2.45 | 0.0125 | 0.0382 | 0.0766 | 0.0000 | 4.16 |
| 23 | 2.61 | 0.0144 | 0.0430 | 0.0861 | 0.0000 | 3.70 |
| 24 | 2.62 | 0.0123 | 0.0372 | 0.0744 | 0.0000 | 4.28 |
| 25 | 2.69 | 0.0125 | 0.0401 | 0.0807 | 0.0000 | 3.97 |
| 26 | 2.69 | 0.0111 | 0.0334 | 0.0668 | 0.0000 | 4.76 |
| 27 | 2.79 | 0.0135 | 0.0407 | 0.0814 | 0.0000 | 3.91 |
| 28 | 2.87 | 0.0172 | 0.0521 | 0.1044 | 0.0000 | 3.05 |
| 29 | 2.93 | 0.0185 | 0.0546 | 0.1091 | 0.0000 | 2.91 |
| 30 | 2.98 | 0.0185 | 0.0552 | 0.1103 | 0.0000 | 2.89 |
| 31 | 3.09 | 0.0148 | 0.0437 | 0.0874 | 0.0000 | 3.64 |
| 32 | 3.21 | 0.0194 | 0.0567 | 0.1131 | 0.0000 | 2.81 |
| 33 | 3.23 | 0.0194 | 0.0575 | 0.1149 | 0.0000 | 2.77 |
| 34 | 3.26 | 0.0198 | 0.0573 | 0.1141 | 0.0000 | 2.78 |
| 35 | 3.29 | 0.0173 | 0.0510 | 0.1019 | 0.0000 | 3.12 |
| 36 | 3.31 | 0.0186 | 0.0539 | 0.1075 | 0.0000 | 2.95 |
| 37 | 3.33 | 0.0276 | 0.0806 | 0.1608 | 0.0000 | 1.97 |
| 38 | 3.35 | 0.0173 | 0.0506 | 0.1009 | 0.0000 | 3.14 |
| 39 | 3.49 | 0.0219 | 0.0634 | 0.1263 | 0.0001 | 2.51 |
| 40 | 3.59 | 0.0325 | 0.0932 | 0.1855 | 0.0000 | 1.71 |
| 41 | 3.71 | 0.0286 | 0.0818 | 0.1628 | 0.0000 | 1.94 |
| 42 | 3.71 | 0.0291 | 0.0831 | 0.1653 | 0.0000 | 1.92 |
| 43 | 4.30 | 0.0390 | 0.1150 | 0.2298 | 0.0210 | 1.17 |
| 44 | 4.40 | 0.0298 | 0.0864 | 0.1722 | 0.0558 | 1.12 |
| 45 | 4.82 | 0.0289 | 0.0800 | 0.1586 | 0.1148 | 0.817 |
| 46 | 4.82 | 0.0299 | 0.0825 | 0.1637 | 0.1028 | 0.859 |
| 47 | 5.28 | 0.0275 | 0.0755 | 0.1496 | 0.0572 | 1.20 |
| 48 | 5.38 | 0.0312 | 0.0861 | 0.1708 | 0.0000 | 1.85 |

Over the whole mesh at 300 K, with the branches numbered by frequency and the means weighted by heat capacity:

| Branch | Mean THz | Heat capacity (kJ/(m³ K)) | Mean speed (km/s) | Mean width (THz) | Particle conductivity (mW/(m K)) |
| --- | --- | --- | --- | --- | --- |
| 1 | 0.85 | 34.1 | 0.859 | 0.0287 | 109.1 |
| 2 | 0.95 | 34.1 | 0.951 | 0.0299 | 138.6 |
| 3 | 1.13 | 34.0 | 0.676 | 0.0362 | 125.3 |
| 4 | 1.26 | 34.1 | 0.598 | 0.0359 | 37.0 |
| 5 | 1.37 | 34.1 | 0.405 | 0.0369 | 14.8 |
| 6 | 1.46 | 34.0 | 0.370 | 0.0350 | 10.2 |
| 7 | 1.55 | 34.0 | 0.386 | 0.0352 | 11.3 |
| 8 | 1.64 | 34.0 | 0.274 | 0.0344 | 5.1 |
| 9 | 1.71 | 34.0 | 0.283 | 0.0339 | 5.6 |
| 10 | 1.79 | 34.0 | 0.273 | 0.0336 | 5.4 |
| 11 | 1.85 | 34.0 | 0.257 | 0.0328 | 5.0 |
| 12 | 1.91 | 33.9 | 0.261 | 0.0327 | 4.8 |
| 13 | 1.97 | 33.9 | 0.227 | 0.0335 | 3.6 |
| 14 | 2.04 | 33.9 | 0.245 | 0.0353 | 4.2 |
| 15 | 2.09 | 33.9 | 0.228 | 0.0364 | 3.4 |
| 16 | 2.15 | 33.9 | 0.234 | 0.0362 | 3.6 |
| 17 | 2.20 | 33.8 | 0.222 | 0.0371 | 3.0 |
| 18 | 2.25 | 33.8 | 0.235 | 0.0371 | 3.5 |
| 19 | 2.29 | 33.8 | 0.194 | 0.0399 | 2.2 |
| 20 | 2.34 | 33.8 | 0.207 | 0.0412 | 2.3 |
| 21 | 2.40 | 33.8 | 0.251 | 0.0412 | 3.9 |
| 22 | 2.46 | 33.8 | 0.233 | 0.0423 | 2.9 |
| 23 | 2.53 | 33.7 | 0.221 | 0.0406 | 3.1 |
| 24 | 2.58 | 33.7 | 0.228 | 0.0428 | 2.8 |
| 25 | 2.64 | 33.7 | 0.210 | 0.0420 | 2.6 |
| 26 | 2.69 | 33.7 | 0.249 | 0.0425 | 3.2 |
| 27 | 2.75 | 33.7 | 0.258 | 0.0430 | 3.9 |
| 28 | 2.82 | 33.6 | 0.250 | 0.0432 | 3.2 |
| 29 | 2.87 | 33.6 | 0.249 | 0.0444 | 3.2 |
| 30 | 2.92 | 33.6 | 0.225 | 0.0476 | 2.4 |
| 31 | 3.00 | 33.6 | 0.281 | 0.0466 | 3.6 |
| 32 | 3.07 | 33.5 | 0.239 | 0.0472 | 2.5 |
| 33 | 3.14 | 33.5 | 0.283 | 0.0523 | 3.4 |
| 34 | 3.22 | 33.5 | 0.243 | 0.0562 | 2.3 |
| 35 | 3.29 | 33.4 | 0.162 | 0.0567 | 1.1 |
| 36 | 3.35 | 33.4 | 0.183 | 0.0601 | 1.2 |
| 37 | 3.41 | 33.4 | 0.200 | 0.0630 | 1.3 |
| 38 | 3.45 | 33.3 | 0.173 | 0.0656 | 1.0 |
| 39 | 3.52 | 33.3 | 0.146 | 0.0690 | 0.7 |
| 40 | 3.60 | 33.3 | 0.134 | 0.0768 | 0.5 |
| 41 | 3.67 | 33.2 | 0.096 | 0.0841 | 0.2 |
| 42 | 3.71 | 33.2 | 0.090 | 0.0778 | 0.2 |
| 43 | 4.28 | 32.9 | 0.052 | 0.2903 | 0.0 |
| 44 | 4.40 | 32.8 | 0.102 | 0.1599 | 0.1 |
| 45 | 4.76 | 32.6 | 0.158 | 0.1997 | 0.3 |
| 46 | 4.78 | 32.6 | 0.143 | 0.1832 | 0.2 |
| 47 | 5.30 | 32.2 | 0.055 | 0.3393 | 0.0 |
| 48 | 5.40 | 32.2 | 0.038 | 0.4474 | 0.0 |

The heat capacity comes to 1.61 MJ/(m³ K), and the last column to 0.548 W/(m K). The mean mode moves at 0.26 km/s and has a width of 0.072 THz, against a mean spacing between branches of 5.41/48 = 0.11 THz. Weighted by the particle conductivity, the median speed is 1.42 km/s, the median lifetime 9.0 ps and the median mean free path 14 nm.

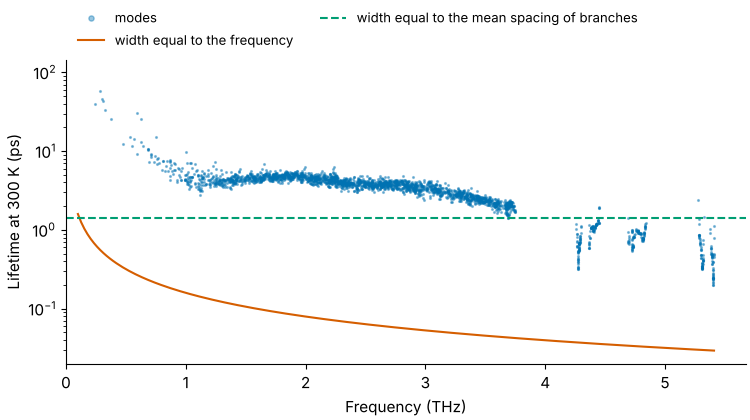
The lifetimes at 300 K of 2,500 modes of F3, picked at random from the mesh's distinct wave vectors. Modes below the dashed line overlap their neighbours, as do some above it where branches crowd. Below the solid line a mode would hardly oscillate, and none of those drawn lies there.

#### The conductivity

Conductivities are in W/(m K). x, y and z are the Cartesian axes in which the conventional cell's unit vectors are a = (1.000, 0.000, 0.000), b = (0.000, 1.000, 0.000), c = (−0.659, 0.000, 0.752).

| T (K) | xx | yy | zz | yz | xz | xy | Mean as particles | Mean between branches | Mean in total | Width ÷ frequency, capped at 100%, mean by heat capacity |
| --- | --- | --- | --- | --- | --- | --- | --- | --- | --- | --- |
| 50 | 4.350 | 3.759 | 3.980 | 0.000 | 0.078 | 0.000 | 3.991 | 0.038 | 4.029 | 0.3% |
| 100 | 1.962 | 1.670 | 1.783 | 0.000 | 0.031 | 0.000 | 1.722 | 0.083 | 1.805 | 0.6% |
| 150 | 1.339 | 1.126 | 1.214 | 0.000 | 0.017 | 0.000 | 1.115 | 0.111 | 1.227 | 1.0% |
| 200 | 1.050 | 0.875 | 0.952 | 0.000 | 0.010 | 0.000 | 0.828 | 0.131 | 0.959 | 1.3% |
| 300 | 0.776 | 0.637 | 0.704 | 0.000 | 0.003 | 0.000 | 0.548 | 0.158 | 0.706 | 1.9% |
| 400 | 0.643 | 0.522 | 0.585 | 0.000 | 0.000 | 0.000 | 0.410 | 0.174 | 0.584 | 2.6% |
| 500 | 0.565 | 0.455 | 0.515 | 0.000 | −0.003 | 0.000 | 0.328 | 0.184 | 0.512 | 3.2% |
| 600 | 0.513 | 0.411 | 0.469 | 0.000 | −0.004 | 0.000 | 0.273 | 0.191 | 0.464 | 3.9% |
| 750 | 0.461 | 0.367 | 0.422 | 0.000 | −0.006 | 0.000 | 0.218 | 0.198 | 0.417 | 4.8% |
| 900 | 0.425 | 0.338 | 0.390 | 0.000 | −0.007 | 0.000 | 0.182 | 0.203 | 0.385 | 5.8% |

At 300 K the principal values are 0.637, 0.704 and 0.776, and the terms between branches give 22% of the mean. From 300 to 600 K the mean goes as T to the power −0.60, where particles with a classical heat capacity would give −1. The value at 50 K hangs on few modes, and is the least sure.

With the heat capacity C, the mean conductivity gives the diffusivity κ/C, which sets how fast a change of temperature spreads, and the effusivity √(κC), which sets how much heat a surface takes up.

| T (K) | κ (W/(m K)) | C (MJ/(m³ K)) | Diffusivity (mm²/s) | Effusivity (W √s/(m² K)) |
| --- | --- | --- | --- | --- |
| 100 | 1.80 | 1.41 | 1.28 | 1590 |
| 300 | 0.706 | 1.61 | 0.438 | 1070 |
| 600 | 0.464 | 1.63 | 0.284 | 870 |

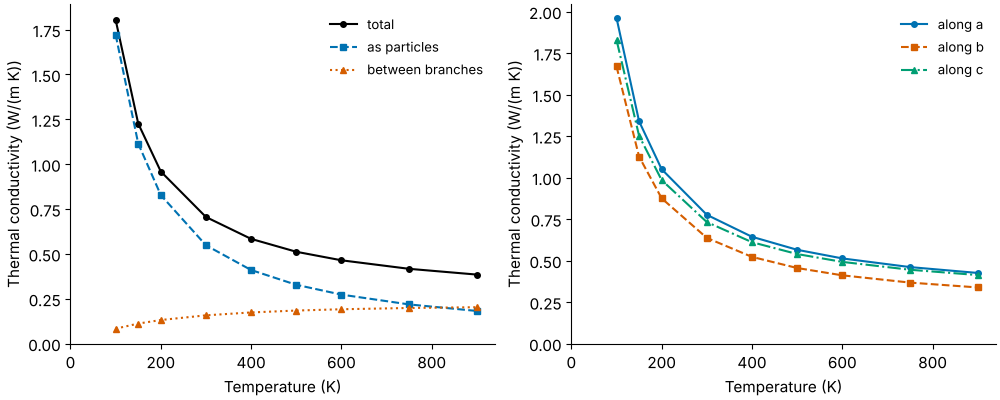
The lattice's thermal conductivity of F3, from the first run (on a mesh, with Lorentzian lines), as the mean over directions with its two parts (left), and in total along the conventional cell's axes (right).

#### Which phonons carry it

| Frequency (THz) | Particle conductivity at 300 K (mW/(m K)) |
| --- | --- |
| 0.00 to 0.27 | 10.0 |
| 0.27 to 0.54 | 116.3 |
| 0.54 to 0.81 | 134.8 |
| 0.81 to 1.08 | 101.4 |
| 1.08 to 1.35 | 56.1 |
| 1.35 to 1.62 | 29.5 |
| 1.62 to 1.89 | 20.9 |
| 1.89 to 2.16 | 17.4 |
| 2.16 to 2.43 | 15.3 |
| 2.43 to 2.71 | 14.2 |
| 2.71 to 2.98 | 14.4 |
| 2.98 to 3.25 | 10.4 |
| 3.25 to 3.52 | 5.3 |
| 3.52 to 3.79 | 1.3 |
| 3.79 to 4.06 | 0.0 |
| 4.06 to 4.33 | 0.0 |
| 4.33 to 4.60 | 0.1 |
| 4.60 to 4.87 | 0.5 |
| 4.87 to 5.14 | 0.0 |
| 5.14 to 5.41 | 0.0 |

| Mean free path up to (nm) | Share of the particle conductivity |
| --- | --- |
| 0.24 | 0.2% |
| 0.48 | 0.8% |
| 0.96 | 4.9% |
| 1.9 | 16.1% |
| 3.9 | 26.9% |
| 7.7 | 37.6% |
| 15 | 53.1% |
| 31 | 65.6% |
| 62 | 82.2% |
| 124 | 96.1% |

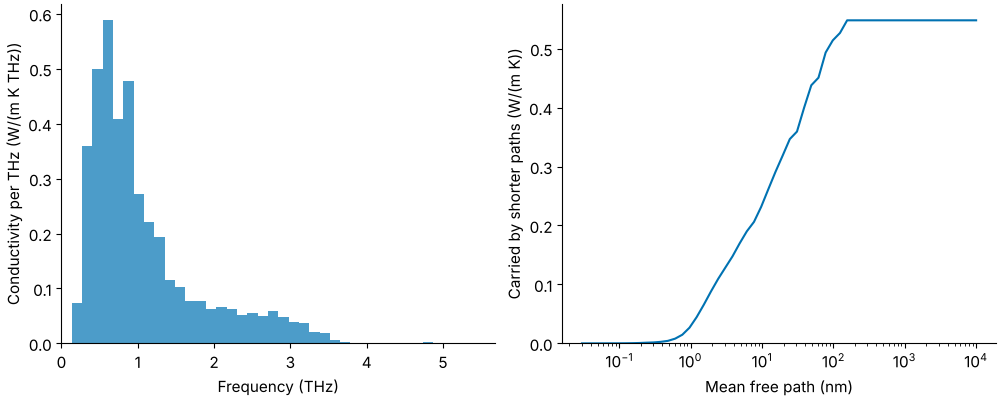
Which phonons of F3 carry the particle part of the conductivity at 300 K, by frequency (left) and accumulated over mean free path (right). Half of it comes from under 0.8 THz, and half from paths shorter than 14 nm.

Walls a distance L apart add a rate of about v/L to each mode. This is the mean conductivity with them, taking the terms between branches as unchanged, beside that of an isotopically pure crystal.

| T (K) | Large crystal | L = 10 nm | L = 30 nm | L = 100 nm | L = 1,000 nm | No isotopes |
| --- | --- | --- | --- | --- | --- | --- |
| 100 | 1.80 | 0.550 | 0.839 | 1.19 | 1.67 | 1.81 |
| 300 | 0.706 | 0.412 | 0.512 | 0.607 | 0.691 | 0.706 |
| 600 | 0.464 | 0.350 | 0.397 | 0.435 | 0.461 | 0.465 |

#### Convergence

At 300 K, as means over directions in W/(m K):

| Run | Wave vectors | Range of the constants (Å) | As particles | Between branches | Total |
| --- | --- | --- | --- | --- | --- |
| Main | 432 | 6.13 | 0.548 | 0.158 | 0.706 |
| Coarser mesh | 210 | 6.13 | 0.513 | 0.154 | 0.667 |
| Coarser mesh and shorter range | 210 | 5.04 | 0.549 | 0.151 | 0.700 |

The bar below also uses the test against r²SCAN+rVV10 that was made for the thermal expansion, in which the potential's harmonic forces were 1.01 times DFT's, and its anharmonic ones 0.96 times.

The runs' differences give an error bar on the mean at 300 K. Where the finer mesh gives more, what a mesh misses is taken to go as its spacing. The particle part goes as the harmonic constants to the power 3.5, over the square of the cubic ones, and the coherence roughly as the root of the harmonic ones. Scaling each set to match DFT's forces gives the last two rows.

| Source | Arithmetic | Change (W/(m K)) |
| --- | --- | --- |
| Mesh, carried on to an endless one | (0.706 − 0.667)/(∛(432/210) − 1) | 0.143 |
| Range of the constants | 0.700 − 0.667 | 0.033 |
| The potential against DFT, in the particle part | 0.548 × (0.96²/1.01^3.5 − 1) | −0.060 |
| The potential against DFT, in the coherence | 0.158 × (1/√1.01 − 1) | −0.001 |

The root of the sum of their squares is 0.159 W/(m K).

A finite mesh misses the longest sound waves, and relaxation times treat collisions that keep the crystal momentum as if they resisted the flow. Both tend to make the value too low, and leaving out four-phonon scattering and defects makes it too high.

### The polymorph's values

At 300 K the mean is 0.71 ± 0.16 W/(m K). That bar is the mean's alone, and covers the mesh and the range of the third-order constants, and the potential's difference from DFT. It doesn't cover the harmonic supercell's size, four-phonon scattering, the shift of frequencies with temperature or defects, which may matter more.

At 300 K F3 conducts 0.776, 0.637 and 0.732 W/(m K) along its conventional axes a, b and c. Half of its particle part comes from mean free paths under 14 nm, and grains of 30 nm would bring the mean down to 0.512 W/(m K).

This is the lattice's part alone. If it is a metal, as in the DFT that relaxed it, the electrons carry heat too and scatter the phonons, and both are left out. The values are for a perfect crystal, and assume that the phase survives at each temperature.



Further known sources of error: the mesh of k-points or wave vectors.

## Powder patterns and thermal motion of polymorph F3

DFT here is VASP in r²SCAN+rVV10.

The phonons here are calculated in the learned interatomic potential that was used for the structure search.

A powder pattern is how a laboratory would recognise the phase. The lines' places follow from the cell by Bragg's law, λ = 2d sin θ, and their strengths from the structure factor F = Σ f·exp(−2π² g·U·g)·exp(2πi g·r), summed over the atoms. Here g is the reciprocal vector of length 1/d, r an atom's place, U its tensor of mean square displacements, and f its scattering strength. For X-rays f starts at the atomic number and falls with sin θ/λ, and for neutrons it's a fixed length, which doesn't grow with the atomic number. Both come from standard tables for neutral, natural atoms. The wavelength is set to λ = 1.5406 Å (copper Kα₁) throughout.

Polymorph F3's values are those of ordering F3-1 (C2, 16 atoms) alone. It stands for 100% of the weight at 300 K, which is its own and that of any other orderings that weren't calculated and are assigned to it. It is periodic, so disorder among the sites isn't included.

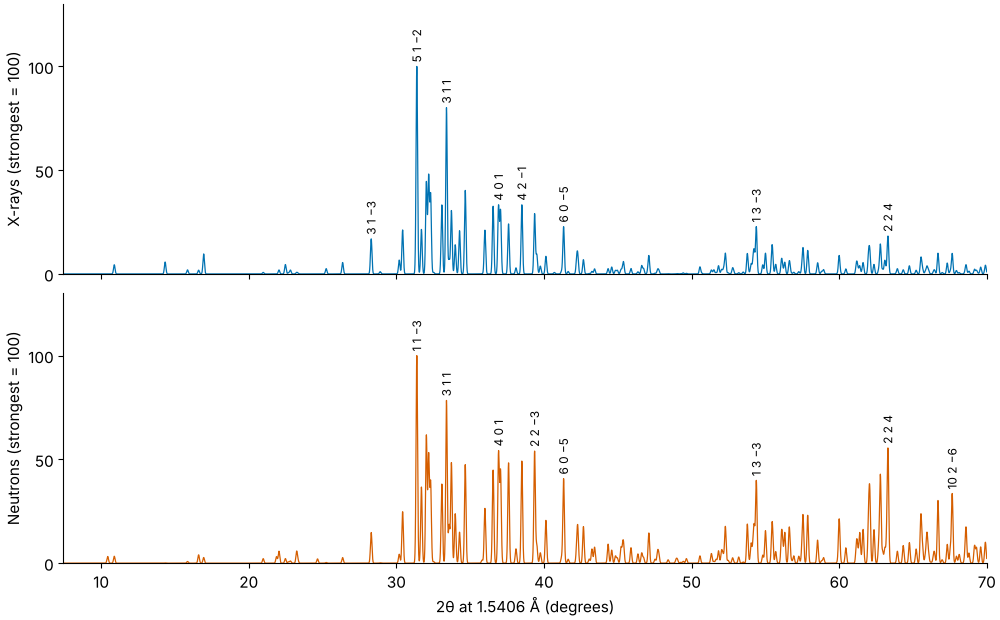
The calculated powder pattern of F3, for X-rays (top) and neutrons (bottom). Lines are given a full width of 0.12°, and some strong peaks are labelled, in the conventional cell of F3, by the reflection that adds the most at their top.

### Polymorph F3

DFT's static cell, in C2, has a = 16.243, b = 5.898 and c = 11.111 Å, with α = 90.0°, β = 130.6° and γ = 90.0°. The thermal strain comes from the learned potential's phonons in twelve strained cells. To first order it is the elastic compliance times Σ E·γ/V, where E is a mode's energy with its zero-point part, γ its Grüneisen tensor and V the volume. At 300 K that gives 0.45%, 0.29% and 0.64% along a, b and c. The cell then has a = 16.316, b = 5.915 and c = 11.182 Å, with α = 90.0°, β = 130.8° and γ = 90.0°, which is 1.1% larger in volume. The fractional coordinates are left as DFT's.

#### Thermal motion

An atom of mass m has U = Σ E·e·e*/(m·ω²), averaged over the mesh's wave vectors and summed over the branches, where E is a mode's energy with its zero-point part and e the atom's part of its eigenvector. These come from the learned potential's harmonic phonons, on a mesh of 14×8×8. A finite mesh misses a little of the longest waves' motion. At 300 K the distinct sites have the following, in Å², with B = 8π²U for the mean.

| Element and Wyckoff letter | x | y | z | Least U | Middle | Greatest | Mean U | B |
| --- | --- | --- | --- | --- | --- | --- | --- | --- |
| Ge c | 0.4600 | 0.4821 | 0.1635 | 0.0080 | 0.0086 | 0.0127 | 0.0098 | 0.77 |
| Lu c | 0.5870 | 0.7395 | 0.4730 | 0.0102 | 0.0122 | 0.0134 | 0.0119 | 0.94 |
| Lu c | 0.3957 | 0.2305 | 0.3158 | 0.0083 | 0.0093 | 0.0111 | 0.0096 | 0.76 |
| Lu c | 0.8637 | 0.0552 | 0.8358 | 0.0086 | 0.0104 | 0.0115 | 0.0102 | 0.80 |
| Lu c | 0.4691 | 0.9920 | 0.1151 | 0.0075 | 0.0083 | 0.0105 | 0.0088 | 0.69 |
| Lu c | 0.6737 | 0.2508 | 0.4476 | 0.0085 | 0.0087 | 0.0110 | 0.0094 | 0.74 |
| Lu c | 0.2787 | 0.7313 | 0.0997 | 0.0078 | 0.0100 | 0.0138 | 0.0106 | 0.83 |
| Au c | 0.7948 | 0.5206 | 0.7530 | 0.0089 | 0.0104 | 0.0114 | 0.0102 | 0.80 |

| T (K) | Mean U of Ge | Mean U of Lu | Mean U of Au |
| --- | --- | --- | --- |
| 0 | 0.0019 | 0.0013 | 0.0013 |
| 100 | 0.0037 | 0.0036 | 0.0036 |
| 200 | 0.0067 | 0.0068 | 0.0069 |
| 300 | 0.0098 | 0.0101 | 0.0102 |
| 400 | 0.0129 | 0.0134 | 0.0136 |
| 600 | 0.0192 | 0.0200 | 0.0203 |
| 900 | 0.0288 | 0.0300 | 0.0304 |

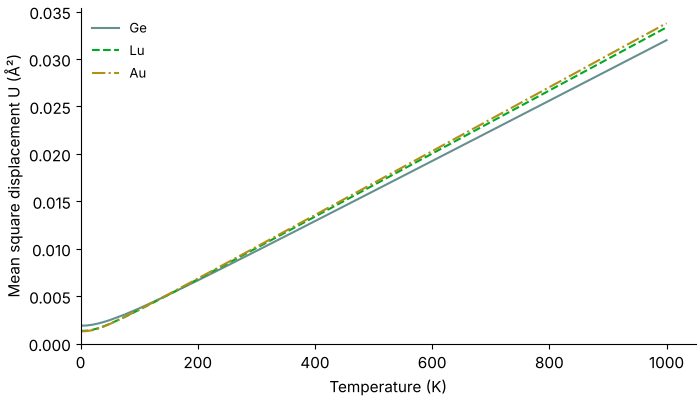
The harmonic mean square displacement along one direction in F3, averaged over directions and over each element's atoms. What remains at 0 K is zero-point motion.

#### The strongest X-ray line, worked through

For 3 1 1, d = 2.6809 Å, so 2θ = 33.40° and sin θ/λ = 0.1865 per Å. Each element's sum is over its atoms in the calculated cell of 16, and holds their phases and thermal factors.

| Element | f (electrons) | Sum, real part | Imaginary part |
| --- | --- | --- | --- |
| Ge | 26.05 | 1.854 | −0.211 |
| Lu | 60.99 | −4.033 | −6.307 |
| Au | 68.38 | −1.255 | −0.164 |

Adding f times each sum gives |F| = 491.4 electrons. The line's strength is |F|² times the number of equivalent reflections, 4, times the Lorentz and polarisation factor (1 + cos²2θ)/(sin²θ·cos θ) = 21.5. Neutrons have the same form without the factor 1 + cos²2θ.

#### Lines

From 2θ = 3.1° to 70°, 187 distinct reflections reach 1% of the strongest for X-rays or for neutrons. These are the 150 strongest. Reflections that overlap are listed apart.

| h k l | d (Å) | 2θ (°) | Equivalents | X-ray F (electrons) | X-ray strength (strongest = 100) | Neutron F (fm) | Neutron strength (strongest = 100) |
| --- | --- | --- | --- | --- | --- | --- | --- |
| 0 0 1 | 8.4615 | 10.45 | 2 | 1.1 | 0.0 | 5.0 | 4.1 |
| 2 0 −1 | 8.1171 | 10.89 | 2 | 51.1 | 5.5 | 5.3 | 4.2 |
| 2 0 0 | 6.1733 | 14.34 | 2 | 77.0 | 7.2 | 1.3 | 0.1 |
| 1 1 0 | 5.3344 | 16.61 | 4 | 35.5 | 2.3 | 6.2 | 5.1 |
| 1 1 −1 | 5.2275 | 16.95 | 4 | 83.6 | 12.0 | 5.2 | 3.5 |
| 0 0 2 | 4.2308 | 20.98 | 2 | 40.8 | 0.9 | 8.1 | 2.8 |
| 4 0 −2 | 4.0586 | 21.88 | 2 | 6.4 | 0.0 | 10.2 | 4.0 |
| 1 1 1 | 4.0283 | 22.05 | 4 | 49.1 | 2.4 | 9.8 | 7.3 |
| 3 1 −1 | 3.9515 | 22.48 | 4 | 76.7 | 5.6 | 6.2 | 2.8 |
| 3 1 −2 | 3.8236 | 23.24 | 4 | 30.5 | 0.8 | 10.0 | 6.9 |
| 2 0 −3 | 3.6072 | 24.66 | 2 | 6.3 | 0.0 | 9.2 | 2.6 |
| 4 0 −3 | 3.5248 | 25.25 | 2 | 92.4 | 3.2 | 3.7 | 0.4 |
| 3 1 0 | 3.3783 | 26.36 | 4 | 100.0 | 6.9 | 8.0 | 3.4 |
| 3 1 −3 | 3.1514 | 28.30 | 4 | 188.9 | 21.1 | 20.0 | 18.8 |
| 0 2 0 | 2.9575 | 30.19 | 2 | 180.2 | 8.4 | 16.2 | 5.5 |
| 1 1 2 | 2.9356 | 30.42 | 4 | 228.5 | 26.4 | 27.7 | 31.6 |
| 1 1 −3 | 2.8478 | 31.39 | 4 | 362.6 | 62.3 | 40.8 | 64.4 |
| 5 1 −2 | 2.8478 | 31.39 | 4 | 363.5 | 62.6 | 40.4 | 63.2 |
| 0 0 3 | 2.8205 | 31.70 | 2 | 339.9 | 26.8 | 49.6 | 46.8 |
| 0 2 1 | 2.7919 | 32.03 | 4 | 348.4 | 55.0 | 45.8 | 78.2 |
| 2 2 −1 | 2.7788 | 32.19 | 4 | 359.8 | 58.1 | 42.2 | 65.7 |
| 5 1 −3 | 2.7675 | 32.32 | 4 | 324.9 | 46.9 | 36.5 | 48.8 |
| 6 0 −3 | 2.7057 | 33.08 | 2 | 443.2 | 41.5 | 52.6 | 48.6 |
| 3 1 1 | 2.6809 | 33.40 | 4 | 491.4 | 100.0 | 53.8 | 100.0 |
| 2 2 0 | 2.6672 | 33.57 | 4 | 143.4 | 8.4 | 26.0 | 23.1 |
| 6 0 −2 | 2.6551 | 33.73 | 2 | 433.5 | 38.1 | 60.3 | 61.6 |
| 5 1 −1 | 2.6355 | 33.99 | 4 | 209.9 | 17.6 | 30.2 | 30.4 |
| 2 2 −2 | 2.6137 | 34.28 | 4 | 257.8 | 26.0 | 24.1 | 19.0 |
| 2 0 −4 | 2.5855 | 34.67 | 2 | 513.2 | 50.3 | 61.4 | 60.6 |
| 3 1 −4 | 2.4929 | 36.00 | 4 | 273.7 | 26.3 | 33.5 | 33.7 |
| 5 1 −4 | 2.4562 | 36.55 | 4 | 346.1 | 40.7 | 44.3 | 57.2 |
| 4 0 1 | 2.4326 | 36.92 | 2 | 493.4 | 40.5 | 68.6 | 67.6 |
| 0 2 2 | 2.4240 | 37.06 | 4 | 338.1 | 37.7 | 44.3 | 55.9 |
| 4 2 −2 | 2.3902 | 37.60 | 4 | 306.9 | 30.1 | 46.8 | 60.7 |
| 2 2 1 | 2.3599 | 38.10 | 4 | 108.8 | 3.7 | 18.0 | 8.8 |
| 4 2 −1 | 2.3364 | 38.50 | 4 | 370.4 | 41.6 | 48.6 | 62.8 |
| 2 2 −3 | 2.2870 | 39.37 | 4 | 353.8 | 36.1 | 51.9 | 68.7 |
| 5 1 0 | 2.2787 | 39.51 | 4 | 200.1 | 11.5 | 20.7 | 10.9 |
| 4 2 −3 | 2.2656 | 39.75 | 4 | 129.3 | 4.7 | 16.0 | 6.4 |
| 1 1 3 | 2.2451 | 40.13 | 4 | 195.8 | 10.6 | 32.7 | 26.3 |
| 1 1 −4 | 2.1897 | 41.19 | 4 | 78.2 | 1.6 | 11.7 | 3.2 |
| 6 0 −5 | 2.1827 | 41.33 | 2 | 468.1 | 28.4 | 66.6 | 51.9 |
| 3 1 2 | 2.1389 | 42.22 | 4 | 175.9 | 7.6 | 18.8 | 8.0 |
| 4 2 0 | 2.1355 | 42.29 | 4 | 201.7 | 10.0 | 30.1 | 20.3 |
| 7 1 −4 | 2.1172 | 42.67 | 4 | 185.8 | 8.3 | 30.8 | 21.0 |
| 5 1 −5 | 2.0902 | 43.25 | 4 | 81.4 | 1.6 | 20.1 | 8.7 |
| 7 1 −2 | 2.0821 | 43.43 | 4 | 114.8 | 3.1 | 21.4 | 9.8 |
| 0 2 3 | 2.0411 | 44.34 | 4 | 120.3 | 3.2 | 23.8 | 11.7 |
| 4 2 −4 | 2.0306 | 44.59 | 4 | 132.1 | 3.8 | 19.7 | 8.0 |
| 8 0 −3 | 2.0195 | 44.84 | 2 | 139.7 | 2.1 | 20.7 | 4.4 |
| 2 2 2 | 2.0142 | 44.97 | 4 | 100.4 | 2.2 | 12.5 | 3.1 |
| 3 1 −5 | 2.0037 | 45.22 | 4 | 111.0 | 2.6 | 21.7 | 9.4 |
| 2 0 −5 | 1.9989 | 45.33 | 2 | 163.9 | 2.8 | 28.3 | 8.0 |
| 6 2 −3 | 1.9963 | 45.39 | 4 | 168.2 | 5.9 | 21.6 | 9.3 |
| 6 2 −2 | 1.9757 | 45.89 | 4 | 126.4 | 3.3 | 22.1 | 9.5 |
| 7 1 −5 | 1.9567 | 46.37 | 4 | 80.3 | 1.3 | 16.9 | 5.5 |
| 2 2 −4 | 1.9465 | 46.62 | 4 | 132.4 | 3.5 | 17.0 | 5.5 |
| 1 3 −1 | 1.9417 | 46.75 | 4 | 128.2 | 3.2 | 13.3 | 3.4 |
| 5 1 1 | 1.9276 | 47.11 | 4 | 231.8 | 10.4 | 31.2 | 18.2 |
| 8 0 −2 | 1.9053 | 47.69 | 2 | 158.8 | 2.4 | 26.8 | 6.6 |
| 7 1 −1 | 1.9021 | 47.78 | 4 | 104.0 | 2.0 | 16.8 | 5.1 |
| 3 3 −2 | 1.8348 | 49.65 | 4 | 46.0 | 0.4 | 12.8 | 2.8 |
| 4 0 −6 | 1.8036 | 50.57 | 2 | 227.1 | 4.2 | 23.3 | 4.5 |
| 3 3 0 | 1.7781 | 51.34 | 4 | 122.3 | 2.4 | 19.2 | 5.9 |
| 1 1 −5 | 1.7630 | 51.82 | 4 | 130.4 | 2.6 | 17.1 | 4.6 |
| 8 0 −6 | 1.7624 | 51.83 | 2 | 175.5 | 2.4 | 19.8 | 3.1 |
| 6 2 −5 | 1.7562 | 52.03 | 4 | 128.9 | 2.6 | 21.3 | 7.2 |
| 6 0 1 | 1.7535 | 52.12 | 2 | 94.0 | 0.7 | 21.7 | 3.7 |
| 3 1 3 | 1.7515 | 52.18 | 4 | 136.8 | 2.9 | 12.1 | 2.3 |
| 7 1 −6 | 1.7482 | 52.29 | 4 | 283.5 | 12.2 | 37.8 | 22.4 |
| 9 1 −4 | 1.7332 | 52.77 | 4 | 145.8 | 3.2 | 14.0 | 3.0 |
| 0 2 4 | 1.7206 | 53.19 | 4 | 72.3 | 0.8 | 15.7 | 3.8 |
| 1 3 2 | 1.7033 | 53.78 | 4 | 292.7 | 12.2 | 40.0 | 23.9 |
| 9 1 −3 | 1.6958 | 54.03 | 4 | 204.8 | 5.9 | 28.4 | 11.9 |
| 0 0 5 | 1.6923 | 54.15 | 2 | 263.5 | 4.9 | 31.6 | 7.4 |
| 2 0 4 | 1.6907 | 54.21 | 2 | 227.9 | 3.6 | 22.7 | 3.8 |
| 7 1 0 | 1.6903 | 54.22 | 4 | 198.4 | 5.5 | 24.8 | 9.1 |
| 6 2 0 | 1.6891 | 54.26 | 4 | 200.9 | 5.6 | 27.6 | 11.2 |
| 1 3 −3 | 1.6856 | 54.39 | 4 | 321.9 | 14.4 | 41.6 | 25.4 |
| 5 3 −2 | 1.6856 | 54.39 | 4 | 313.7 | 13.7 | 41.1 | 24.8 |
| 8 2 −4 | 1.6733 | 54.82 | 4 | 200.0 | 5.5 | 18.4 | 4.9 |
| 5 3 −3 | 1.6685 | 54.99 | 4 | 203.5 | 5.6 | 24.9 | 9.0 |
| 8 2 −3 | 1.6678 | 55.02 | 4 | 230.9 | 7.2 | 28.3 | 11.6 |
| 2 2 −5 | 1.6561 | 55.44 | 4 | 280.6 | 10.5 | 31.0 | 13.7 |
| 3 1 −6 | 1.6548 | 55.48 | 4 | 262.4 | 9.2 | 32.2 | 14.8 |
| 3 3 1 | 1.6489 | 55.70 | 4 | 209.7 | 5.8 | 22.4 | 7.1 |
| 5 3 −1 | 1.6382 | 56.10 | 4 | 257.5 | 8.6 | 35.6 | 17.7 |
| 5 1 2 | 1.6361 | 56.18 | 4 | 138.9 | 2.5 | 24.8 | 8.6 |
| 4 2 2 | 1.6324 | 56.31 | 4 | 233.6 | 7.0 | 36.7 | 18.7 |
| 2 0 −6 | 1.6246 | 56.61 | 2 | 184.3 | 2.2 | 33.4 | 7.7 |
| 10 0 −4 | 1.6246 | 56.61 | 2 | 201.0 | 2.6 | 35.9 | 8.9 |
| 10 0 −5 | 1.6234 | 56.65 | 2 | 255.8 | 4.1 | 33.3 | 7.6 |
| 8 2 −5 | 1.6164 | 56.92 | 4 | 90.2 | 1.0 | 18.1 | 4.5 |
| 9 1 −6 | 1.6076 | 57.26 | 4 | 106.3 | 1.4 | 17.7 | 4.3 |
| 3 3 −4 | 1.6022 | 57.47 | 4 | 154.7 | 2.9 | 22.3 | 6.7 |
| 9 1 −2 | 1.6002 | 57.55 | 4 | 346.5 | 14.7 | 45.1 | 27.3 |
| 5 3 −4 | 1.5923 | 57.86 | 4 | 328.1 | 13.0 | 46.0 | 28.2 |
| 6 2 −6 | 1.5757 | 58.53 | 4 | 220.8 | 5.7 | 32.2 | 13.6 |
| 10 0 −6 | 1.5657 | 58.94 | 2 | 211.1 | 2.6 | 22.8 | 3.4 |
| 7 1 −7 | 1.5409 | 59.99 | 4 | 193.9 | 4.2 | 31.2 | 12.2 |
| 5 3 0 | 1.5408 | 59.99 | 4 | 218.1 | 5.3 | 27.4 | 9.5 |
| 4 2 −6 | 1.5398 | 60.03 | 4 | 139.3 | 2.2 | 24.0 | 7.2 |
| 1 3 3 | 1.5303 | 60.45 | 4 | 166.1 | 3.0 | 27.5 | 9.4 |
| 8 2 −6 | 1.5140 | 61.17 | 4 | 234.3 | 5.9 | 29.8 | 10.8 |
| 1 3 −4 | 1.5124 | 61.24 | 4 | 195.2 | 4.1 | 26.2 | 8.4 |
| 5 1 −7 | 1.5094 | 61.37 | 4 | 187.2 | 3.7 | 31.5 | 12.1 |
| 6 2 1 | 1.5083 | 61.42 | 4 | 117.3 | 1.5 | 25.1 | 7.7 |
| 7 3 −3 | 1.5049 | 61.58 | 4 | 141.8 | 2.1 | 20.8 | 5.2 |
| 6 0 2 | 1.5038 | 61.63 | 2 | 320.1 | 5.4 | 53.2 | 17.1 |
| 1 1 5 | 1.4959 | 61.99 | 4 | 302.9 | 9.5 | 43.6 | 22.8 |
| 3 3 2 | 1.4953 | 62.01 | 4 | 147.0 | 2.2 | 19.0 | 4.3 |
| 8 2 −1 | 1.4940 | 62.07 | 4 | 340.0 | 11.9 | 56.9 | 38.8 |
| 7 1 1 | 1.4881 | 62.35 | 4 | 163.1 | 2.7 | 25.8 | 7.9 |
| 7 3 −4 | 1.4878 | 62.36 | 4 | 173.1 | 3.1 | 32.8 | 12.8 |
| 9 1 −7 | 1.4810 | 62.68 | 4 | 152.3 | 2.3 | 29.6 | 10.4 |
| 0 4 0 | 1.4787 | 62.79 | 2 | 579.8 | 16.9 | 90.4 | 48.2 |
| 5 3 −5 | 1.4784 | 62.81 | 4 | 93.4 | 0.9 | 22.1 | 5.8 |
| 7 3 −2 | 1.4755 | 62.94 | 4 | 162.4 | 2.6 | 24.6 | 7.1 |
| 3 1 4 | 1.4724 | 63.09 | 4 | 183.8 | 3.4 | 16.9 | 3.4 |
| 9 1 −1 | 1.4724 | 63.09 | 4 | 209.0 | 4.4 | 20.1 | 4.7 |
| 1 1 −6 | 1.4698 | 63.21 | 4 | 126.9 | 1.6 | 26.3 | 8.1 |
| 0 2 5 | 1.4688 | 63.26 | 4 | 192.8 | 3.7 | 31.2 | 11.4 |
| 2 2 4 | 1.4678 | 63.31 | 4 | 448.2 | 19.9 | 71.7 | 59.8 |
| 2 4 −1 | 1.4548 | 63.94 | 4 | 179.2 | 3.1 | 25.3 | 7.3 |
| 3 3 −5 | 1.4468 | 64.34 | 4 | 161.5 | 2.5 | 30.8 | 10.8 |
| 11 1 −5 | 1.4386 | 64.75 | 4 | 215.9 | 4.4 | 30.8 | 10.7 |
| 2 4 −2 | 1.4295 | 65.21 | 4 | 150.8 | 2.1 | 27.8 | 8.6 |
| 10 2 −5 | 1.4231 | 65.54 | 4 | 322.6 | 9.5 | 48.3 | 25.8 |
| 11 1 −4 | 1.4211 | 65.65 | 4 | 174.1 | 2.8 | 28.9 | 9.2 |
| 5 3 1 | 1.4174 | 65.84 | 4 | 130.0 | 1.5 | 20.4 | 4.6 |
| 11 1 −6 | 1.4154 | 65.95 | 4 | 220.1 | 4.4 | 40.2 | 17.7 |
| 2 0 5 | 1.4134 | 66.05 | 2 | 226.1 | 2.3 | 33.0 | 6.0 |
| 7 3 −1 | 1.4071 | 66.38 | 4 | 97.9 | 0.9 | 17.4 | 3.3 |
| 5 1 3 | 1.4058 | 66.45 | 4 | 157.1 | 2.2 | 23.1 | 5.8 |
| 3 1 −7 | 1.4014 | 66.69 | 4 | 232.4 | 4.8 | 34.1 | 12.5 |
| 6 2 −7 | 1.4013 | 66.69 | 4 | 295.3 | 7.7 | 49.1 | 26.0 |
| 8 2 −7 | 1.3898 | 67.32 | 4 | 272.4 | 6.4 | 31.1 | 10.3 |
| 10 2 −3 | 1.3860 | 67.53 | 4 | 141.4 | 1.7 | 27.9 | 8.3 |
| 10 2 −6 | 1.3838 | 67.65 | 4 | 354.1 | 10.8 | 57.8 | 35.5 |
| 2 4 1 | 1.3834 | 67.67 | 4 | 139.2 | 1.7 | 26.7 | 7.5 |
| 4 4 −1 | 1.3786 | 67.94 | 4 | 156.4 | 2.1 | 20.2 | 4.3 |
| 4 0 4 | 1.3753 | 68.12 | 2 | 138.0 | 0.8 | 29.7 | 4.6 |
| 11 1 −3 | 1.3671 | 68.59 | 4 | 236.0 | 4.6 | 42.5 | 18.7 |
| 4 4 −3 | 1.3636 | 68.79 | 4 | 140.4 | 1.6 | 23.8 | 5.9 |
| 12 0 −5 | 1.3572 | 69.16 | 2 | 228.4 | 2.1 | 30.8 | 4.9 |
| 7 1 −8 | 1.3570 | 69.18 | 4 | 71.7 | 0.4 | 18.2 | 3.4 |
| 10 0 −1 | 1.3548 | 69.30 | 2 | 229.8 | 2.2 | 42.7 | 9.4 |
| 10 0 −8 | 1.3500 | 69.58 | 2 | 298.4 | 3.6 | 41.0 | 8.6 |
| 9 1 −8 | 1.3450 | 69.88 | 4 | 126.6 | 1.3 | 20.5 | 4.3 |
| 4 2 −7 | 1.3444 | 69.91 | 4 | 229.2 | 4.2 | 30.2 | 9.3 |

### Limits

Texture, absorption, anomalous scattering and diffuse scattering are left out. Each ordering is periodic, so lines that come only from its order would be weaker, broader or absent in a disordered sample.

## Local structure and the atoms' vibrations of polymorph F3

The phonons here are calculated in the learned interatomic potential that was used for the structure search.

Total scattering and X-ray absorption fine structure see distances between atoms, blurred by vibration. Neighbours tend to move together, so the blur is less than their separate motions would give. For two atoms joined by the unit vector d, the mean square relative displacement is σ² = d·U₁·d + d·U₂·d − 2⟨(d·u₁)(d·u₂)⟩, where U is an atom's own mean square displacement and the last term is summed over all the phonons with their phases.

Polymorph F3's values are those of ordering F3-1 (C2, 16 atoms) alone. It stands for 100% of the weight at 300 K, which is its own and that of any other orderings that weren't calculated and are assigned to it. It is periodic, so disorder among the sites isn't included.

### Polymorph F3

The phonons are the learned potential's, from a supercell of 1616 atoms and a mesh of 14×8×8 wave vectors. Distances are those of its static structure, with no thermal expansion.

#### Near contacts

Each row is a set of contacts that symmetry makes equal, in the first shell of its two elements. Two elements are listed if their shortest distance is within 1.25 times the larger of their nearest-neighbour distances. A shell ends at the widest gap in their distances that begins within 1.35 times the shortest. σ² is in Å². The last column is the share of the two atoms' separate motion at 300 K that their moving together removes.

| Pair | Length (Å) | In the primitive cell | σ² at 20 K | σ² at 100 K | σ² at 200 K | σ² at 300 K | σ² at 450 K | σ² at 600 K | Correlation |
| --- | --- | --- | --- | --- | --- | --- | --- | --- | --- |
| Lu–Ge | 2.892 | 2 | 0.0022 | 0.0031 | 0.0052 | 0.0074 | 0.0110 | 0.0145 | 62% |
| Lu–Ge | 2.913 | 2 | 0.0023 | 0.0032 | 0.0053 | 0.0076 | 0.0112 | 0.0149 | 57% |
| Lu–Ge | 2.915 | 2 | 0.0023 | 0.0033 | 0.0054 | 0.0079 | 0.0116 | 0.0153 | 61% |
| Lu–Ge | 2.926 | 2 | 0.0023 | 0.0033 | 0.0056 | 0.0081 | 0.0119 | 0.0158 | 57% |
| Lu–Ge | 2.958 | 2 | 0.0024 | 0.0035 | 0.0059 | 0.0086 | 0.0126 | 0.0167 | 52% |
| Lu–Ge | 3.015 | 2 | 0.0027 | 0.0042 | 0.0074 | 0.0107 | 0.0159 | 0.0211 | 55% |
| Lu–Ge | 3.080 | 2 | 0.0028 | 0.0048 | 0.0086 | 0.0125 | 0.0186 | 0.0246 | 34% |
| Lu–Ge | 3.112 | 2 | 0.0030 | 0.0056 | 0.0101 | 0.0148 | 0.0219 | 0.0291 | 26% |
| Lu–Ge | 3.301 | 2 | 0.0039 | 0.0087 | 0.0164 | 0.0242 | 0.0361 | 0.0481 | −1% |
| Lu–Lu | 3.223 | 1 | 0.0019 | 0.0030 | 0.0054 | 0.0079 | 0.0118 | 0.0156 | 54% |
| Lu–Lu | 3.255 | 1 | 0.0020 | 0.0034 | 0.0061 | 0.0090 | 0.0133 | 0.0177 | 64% |
| Lu–Lu | 3.279 | 1 | 0.0018 | 0.0030 | 0.0053 | 0.0078 | 0.0116 | 0.0153 | 53% |
| Lu–Lu | 3.320 | 2 | 0.0021 | 0.0039 | 0.0071 | 0.0105 | 0.0156 | 0.0207 | 49% |
| Lu–Lu | 3.321 | 2 | 0.0019 | 0.0032 | 0.0057 | 0.0083 | 0.0123 | 0.0164 | 51% |
| Lu–Lu | 3.333 | 2 | 0.0020 | 0.0035 | 0.0063 | 0.0093 | 0.0138 | 0.0184 | 51% |
| Lu–Lu | 3.364 | 2 | 0.0020 | 0.0035 | 0.0063 | 0.0093 | 0.0138 | 0.0183 | 47% |
| Lu–Lu | 3.371 | 2 | 0.0019 | 0.0034 | 0.0061 | 0.0089 | 0.0132 | 0.0176 | 49% |
| Lu–Lu | 3.382 | 2 | 0.0021 | 0.0040 | 0.0073 | 0.0108 | 0.0160 | 0.0213 | 49% |
| Lu–Lu | 3.397 | 2 | 0.0021 | 0.0037 | 0.0068 | 0.0100 | 0.0149 | 0.0198 | 50% |
| Lu–Lu | 3.401 | 2 | 0.0023 | 0.0045 | 0.0084 | 0.0124 | 0.0185 | 0.0246 | 47% |
| Lu–Lu | 3.441 | 1 | 0.0021 | 0.0038 | 0.0070 | 0.0104 | 0.0154 | 0.0205 | 43% |
| Lu–Lu | 3.446 | 2 | 0.0022 | 0.0040 | 0.0074 | 0.0109 | 0.0162 | 0.0215 | 46% |
| Lu–Lu | 3.450 | 2 | 0.0023 | 0.0044 | 0.0081 | 0.0119 | 0.0177 | 0.0236 | 44% |
| Lu–Lu | 3.450 | 2 | 0.0021 | 0.0040 | 0.0073 | 0.0107 | 0.0159 | 0.0211 | 43% |
| Lu–Lu | 3.450 | 2 | 0.0022 | 0.0042 | 0.0077 | 0.0113 | 0.0169 | 0.0224 | 43% |
| Lu–Lu | 3.454 | 2 | 0.0023 | 0.0043 | 0.0080 | 0.0117 | 0.0175 | 0.0233 | 39% |
| Lu–Lu | 3.478 | 2 | 0.0022 | 0.0042 | 0.0076 | 0.0113 | 0.0168 | 0.0223 | 32% |
| Lu–Lu | 3.487 | 2 | 0.0022 | 0.0044 | 0.0081 | 0.0120 | 0.0178 | 0.0237 | 36% |
| Lu–Lu | 3.501 | 2 | 0.0024 | 0.0049 | 0.0091 | 0.0135 | 0.0201 | 0.0268 | 39% |
| Lu–Lu | 3.518 | 2 | 0.0023 | 0.0044 | 0.0082 | 0.0120 | 0.0179 | 0.0238 | 38% |
| Lu–Lu | 3.523 | 2 | 0.0023 | 0.0048 | 0.0089 | 0.0131 | 0.0196 | 0.0260 | 29% |
| Lu–Lu | 3.536 | 2 | 0.0022 | 0.0041 | 0.0076 | 0.0112 | 0.0167 | 0.0222 | 37% |
| Lu–Lu | 3.553 | 2 | 0.0022 | 0.0043 | 0.0080 | 0.0117 | 0.0175 | 0.0232 | 34% |
| Lu–Lu | 3.653 | 2 | 0.0027 | 0.0059 | 0.0111 | 0.0165 | 0.0247 | 0.0328 | 27% |
| Lu–Lu | 3.723 | 2 | 0.0027 | 0.0059 | 0.0112 | 0.0166 | 0.0248 | 0.0330 | 20% |
| Lu–Lu | 3.724 | 2 | 0.0026 | 0.0057 | 0.0107 | 0.0158 | 0.0236 | 0.0314 | 22% |
| Lu–Lu | 3.725 | 2 | 0.0030 | 0.0072 | 0.0138 | 0.0205 | 0.0306 | 0.0408 | 19% |
| Lu–Lu | 3.738 | 2 | 0.0028 | 0.0065 | 0.0123 | 0.0182 | 0.0272 | 0.0362 | 15% |
| Lu–Lu | 3.806 | 2 | 0.0029 | 0.0069 | 0.0132 | 0.0196 | 0.0293 | 0.0390 | 15% |
| Lu–Lu | 3.836 | 2 | 0.0030 | 0.0072 | 0.0138 | 0.0205 | 0.0307 | 0.0408 | 14% |
| Lu–Lu | 4.001 | 2 | 0.0030 | 0.0072 | 0.0138 | 0.0205 | 0.0307 | 0.0408 | 6% |
| Lu–Lu | 4.026 | 2 | 0.0027 | 0.0063 | 0.0119 | 0.0176 | 0.0263 | 0.0351 | 18% |
| Lu–Lu | 4.040 | 2 | 0.0027 | 0.0061 | 0.0115 | 0.0170 | 0.0254 | 0.0339 | 20% |
| Lu–Lu | 4.169 | 2 | 0.0030 | 0.0074 | 0.0142 | 0.0211 | 0.0315 | 0.0419 | 3% |
| Lu–Lu | 4.175 | 2 | 0.0031 | 0.0078 | 0.0149 | 0.0222 | 0.0331 | 0.0441 | 2% |
| Lu–Au | 2.892 | 2 | 0.0018 | 0.0030 | 0.0055 | 0.0080 | 0.0119 | 0.0158 | 61% |
| Lu–Au | 2.910 | 2 | 0.0019 | 0.0033 | 0.0060 | 0.0087 | 0.0130 | 0.0173 | 60% |
| Lu–Au | 2.946 | 2 | 0.0020 | 0.0037 | 0.0067 | 0.0099 | 0.0147 | 0.0196 | 52% |
| Lu–Au | 3.026 | 2 | 0.0023 | 0.0045 | 0.0084 | 0.0124 | 0.0185 | 0.0246 | 40% |
| Lu–Au | 3.028 | 2 | 0.0021 | 0.0041 | 0.0076 | 0.0112 | 0.0167 | 0.0222 | 36% |
| Lu–Au | 3.031 | 2 | 0.0021 | 0.0041 | 0.0076 | 0.0111 | 0.0166 | 0.0221 | 37% |
| Lu–Au | 3.060 | 2 | 0.0023 | 0.0048 | 0.0089 | 0.0131 | 0.0196 | 0.0261 | 31% |
| Lu–Au | 3.160 | 2 | 0.0027 | 0.0062 | 0.0118 | 0.0176 | 0.0262 | 0.0349 | 17% |
| Lu–Au | 3.214 | 2 | 0.0026 | 0.0060 | 0.0114 | 0.0169 | 0.0252 | 0.0335 | 17% |

Where a shell is narrow, a measurement sees its thermal σ² and the static variance of its lengths added together. By kind, and split at any gap of over 0.2 Å, these are:

| Pair | Contacts in the primitive cell | Mean length (Å) | Static variance (Å²) | Thermal σ² at 20 K (Å²) | At 300 K | Range of lengths (Å) | Range of σ² at 300 K |
| --- | --- | --- | --- | --- | --- | --- | --- |
| Lu–Ge | 18 | 3.012 | 0.0158 | 0.0027 | 0.0113 | 2.892 to 3.301 | 0.0074 to 0.0242 |
| Lu–Lu | 68 | 3.587 | 0.0641 | 0.0024 | 0.0137 | 3.223 to 4.175 | 0.0078 to 0.0222 |
| Lu–Au | 18 | 3.030 | 0.0102 | 0.0022 | 0.0121 | 2.892 to 3.214 | 0.0080 to 0.0176 |

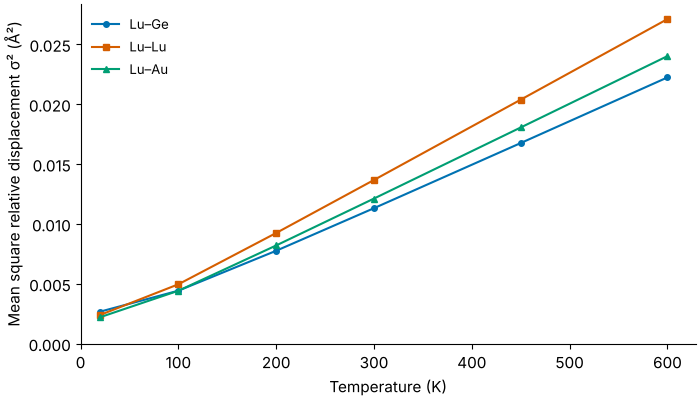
The mean σ² of each kind of near contact in F3. A stiff bond has a small value that rises slowly.

#### Pair distribution

Every pair within 13.5 Å adds a Gaussian of variance σ² at its distance. With ρᵢⱼ(r) the pairs of two elements per Å and per atom, each counted from both of its atoms, ρ the atoms per Å³ and w an element's weight, G(r) = Σ wᵢ·wⱼ·ρᵢⱼ(r)/(⟨w⟩²·r) − 4πr·ρ. Here ρ = 1/25.230. For X-rays w is taken as the atomic number, and for neutrons it is the natural element's scattering length in pymatgen's table. At 300 K, in 1/Å²:

| r (Å) | X-rays | neutrons |
| --- | --- | --- |
| 1.20 | −0.60 | −0.60 |
| 1.30 | −0.65 | −0.65 |
| 1.40 | −0.70 | −0.70 |
| 1.50 | −0.75 | −0.75 |
| 1.60 | −0.80 | −0.80 |
| 1.70 | −0.85 | −0.85 |
| 1.80 | −0.90 | −0.90 |
| 1.90 | −0.95 | −0.95 |
| 2.00 | −1.00 | −1.00 |
| 2.10 | −1.05 | −1.05 |
| 2.20 | −1.10 | −1.10 |
| 2.30 | −1.15 | −1.15 |
| 2.40 | −1.20 | −1.20 |
| 2.50 | −1.25 | −1.25 |
| 2.60 | −1.29 | −1.29 |
| 2.70 | −1.16 | −1.12 |
| 2.80 | −0.09 | 0.26 |
| 2.90 | 1.76 | 2.62 |
| 3.00 | 2.05 | 2.72 |
| 3.10 | 1.21 | 1.45 |
| 3.20 | 1.22 | 1.14 |
| 3.30 | 2.70 | 2.25 |
| 3.40 | 3.89 | 3.17 |
| 3.50 | 3.15 | 2.48 |
| 3.60 | 1.37 | 0.92 |
| 3.70 | 0.20 | −0.10 |
| 3.80 | −0.34 | −0.57 |
| 3.90 | −0.70 | −0.88 |
| 4.00 | −0.90 | −1.06 |
| 4.10 | −1.07 | −1.20 |
| 4.20 | −1.25 | −1.31 |
| 4.30 | −1.34 | −1.28 |
| 4.40 | −1.44 | −1.28 |
| 4.50 | −1.62 | −1.39 |
| 4.60 | −1.64 | −1.28 |
| 4.70 | −1.40 | −0.89 |
| 4.80 | −1.09 | −0.48 |
| 4.90 | −0.80 | −0.22 |
| 5.00 | −0.58 | −0.14 |
| 5.10 | −0.30 | −0.07 |
| 5.20 | 0.25 | 0.23 |
| 5.30 | 0.85 | 0.63 |
| 5.40 | 1.04 | 0.70 |
| 5.50 | 0.88 | 0.46 |
| 5.60 | 0.73 | 0.30 |
| 5.70 | 0.96 | 0.62 |
| 5.80 | 1.28 | 1.14 |
| 5.90 | 0.95 | 0.97 |
| 6.00 | 0.20 | 0.25 |
| 6.10 | 0.12 | 0.21 |
| 6.20 | 0.51 | 0.71 |
| 6.30 | 0.45 | 0.66 |
| 6.40 | 0.07 | 0.14 |
| 6.50 | −0.06 | −0.19 |
| 6.60 | 0.08 | −0.16 |
| 6.70 | 0.33 | 0.11 |
| 6.80 | 0.37 | 0.22 |
| 6.90 | 0.02 | −0.13 |
| 7.00 | −0.42 | −0.59 |
| 7.10 | −0.53 | −0.68 |
| 7.20 | −0.40 | −0.46 |
| 7.30 | −0.45 | −0.39 |
| 7.40 | −0.78 | −0.62 |
| 7.50 | −1.12 | −0.92 |
| 7.60 | −1.12 | −0.96 |
| 7.70 | −0.76 | −0.57 |
| 7.80 | −0.18 | 0.09 |
| 7.90 | 0.48 | 0.75 |
| 8.00 | 0.74 | 0.89 |

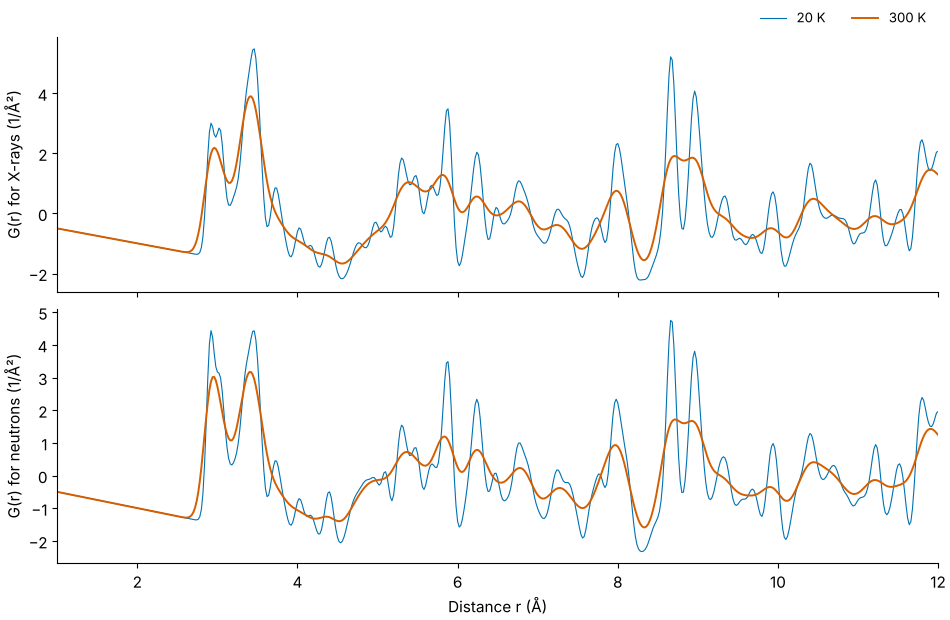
The reduced pair distribution function of F3 at 20 and 300 K, weighted for X-rays and for neutrons. The peaks' widths come from harmonic vibration alone, with no instrument's blur.

#### Kinetic energies and isotopes

An atom's kinetic energy K is half of its share of every mode's energy, and its mean force constant is its mass times its mean square angular frequency. K exceeds the classical 3kT/2 by an amount that, when hot, goes as the force constant over the mass, so among one element's sites the stiffest draws the heavy isotopes most. Modes too soft to count elsewhere are given their classical energy here. For a nominal isotope one unit heavier than the element's mean mass m, whether or not it has one, ln β = (K/kT − 3/2)/(m + 1), to first order in the mass. For the first site below at 300 K that is (40.435/25.852 − 1.5)/(72.63 + 1) = 0.87×10⁻³. Between two phases at equilibrium the difference of their 1000 ln β is the vibrational part of the fractionation, per thousand. In the heaviest elements the nucleus's size matters more.

| Element | Atoms | Nearest neighbour (Å) | K at 20 K (meV) | K at 300 K | K at 600 K | Force constant (N/m) | 1000 ln β at 300 K | At 600 K |
| --- | --- | --- | --- | --- | --- | --- | --- | --- |
| Ge | 2 | 2.892 | 13.529 | 40.435 | 78.391 | 96 | 0.87 | 0.22 |
| Lu | 2 | 3.015 | 7.248 | 39.265 | 77.800 | 68 | 0.11 | 0.03 |
| Lu | 2 | 2.913 | 7.723 | 39.324 | 77.830 | 76 | 0.12 | 0.03 |
| Lu | 2 | 2.892 | 8.104 | 39.400 | 77.868 | 87 | 0.14 | 0.03 |
| Lu | 2 | 2.958 | 8.414 | 39.430 | 77.883 | 91 | 0.14 | 0.04 |
| Lu | 2 | 2.946 | 8.241 | 39.401 | 77.868 | 87 | 0.14 | 0.03 |
| Lu | 2 | 2.892 | 8.006 | 39.381 | 77.859 | 84 | 0.13 | 0.03 |
| Au | 2 | 2.892 | 7.197 | 39.249 | 77.792 | 74 | 0.09 | 0.02 |

### Limits

The motion is harmonic, so the peaks are symmetric. These values have no error bar of their own.

## Optical properties of Lu6GeAu in polymorph F3

Values are for ordering F3-1 (C2) alone. It stands for 100% of this polymorph's weight at 300 K, which includes any orderings that have no DFT of their own.

#### Set-up

The cell has 16 atoms, and these vectors in Å, which fix the axes x, y and z and all fractional coordinates: a₁ = (0.0000, -5.8981, 0.0000); a₂ = (-8.1212, 2.9490, -0.0629); a₃ = (-0.8235, 2.9490, -8.4408). The ground state is that of r²SCAN+rVV10 in VASP, at 600 eV on a 6×4×4 mesh, with 366 valence electrons.

```
       N       E                     dE             d eps       ncg     rms          rms(c)
DAV:   1    -0.581132370254E+03   -0.58113E+03   -0.59495E+00 23760   0.295E+01    0.505E+00
DAV:   2    -0.581068523518E+03    0.63847E-01   -0.12502E+00 26096   0.199E+01    0.256E+00
DAV:   3    -0.581116007295E+03   -0.47484E-01   -0.74776E-01 30032   0.102E+01    0.174E+00
DAV:   4    -0.581152934796E+03   -0.36928E-01   -0.36618E-01 25152   0.106E+01    0.755E-01
DAV:   5    -0.581168944043E+03   -0.16009E-01   -0.17732E-01 23696   0.629E+00    0.439E-01
DAV:   6    -0.581190371669E+03   -0.21428E-01   -0.19547E-01 28656   0.381E+00    0.361E-01
DAV:   7    -0.581200133768E+03   -0.97621E-02   -0.10038E-01 23792   0.263E+00    0.258E-01
DAV:   8    -0.581205266309E+03   -0.51325E-02   -0.46267E-02 25800   0.156E+00    0.187E-01
DAV:   9    -0.581207464849E+03   -0.21985E-02   -0.14909E-02 27312   0.127E+00    0.893E-02
DAV:  10    -0.581208879510E+03   -0.14147E-02   -0.12249E-02 24656   0.986E-01    0.907E-02
DAV:  11    -0.581209454065E+03   -0.57456E-03   -0.45256E-03 23800   0.803E-01    0.409E-02
DAV:  12    -0.581210516565E+03   -0.10625E-02   -0.99318E-03 26840   0.375E-01    0.606E-02
DAV:  13    -0.581210703163E+03   -0.18660E-03   -0.16545E-03 22736   0.181E-01    0.576E-02
DAV:  14    -0.581210755567E+03   -0.52404E-04   -0.22751E-04 17008   0.172E-01    0.741E-02
DAV:  15    -0.581210795708E+03   -0.40141E-04   -0.17782E-04 17096   0.123E-01    0.680E-02
DAV:  16    -0.581210753457E+03    0.42251E-04   -0.17187E-05 12952   0.153E-01    0.643E-02
DAV:  17    -0.581210683655E+03    0.69802E-04   -0.36566E-04 24704   0.990E-01    0.431E-02
DAV:  18    -0.581210825315E+03   -0.14166E-03   -0.51132E-04 30040   0.194E-01    0.473E-02
DAV:  19    -0.581210851197E+03   -0.25882E-04   -0.34202E-05 16616   0.149E-01    0.514E-02
DAV:  20    -0.581210854036E+03   -0.28388E-05   -0.62853E-05 18128   0.499E-02    0.566E-02
DAV:  21    -0.581210826492E+03    0.27544E-04   -0.19130E-05 15240   0.310E-02    0.531E-02
DAV:  22    -0.581210778386E+03    0.48106E-04   -0.54576E-05 18432   0.221E-01    0.392E-02
DAV:  23    -0.581210736610E+03    0.41776E-04   -0.14460E-04 19264   0.132E-01    0.246E-02
DAV:  24    -0.581210776146E+03   -0.39536E-04   -0.14094E-04 15656   0.120E-01    0.244E-02
DAV:  25    -0.581210789648E+03   -0.13502E-04   -0.21695E-05 14880   0.145E-01    0.218E-02
DAV:  26    -0.581210806231E+03   -0.16584E-04   -0.87752E-06 11880   0.549E-02    0.154E-02
DAV:  27    -0.581210806828E+03   -0.59679E-06   -0.86017E-06 11352   0.143E-01
   1 F= -.58121081E+03 E0= -.58117566E+03  d E =-.702917E-01
```

Its density was then held while many empty bands were found on other meshes. ε₂ is the sum of the squared dipoles of all the vertical transitions at each energy, broadened by Gaussians of 0.2 eV, and ε₁ follows from it by the Kramers–Kronig relation. This treats electrons and holes as independent, so it has no excitons, no local fields and no transitions that need a phonon. These are the optical run's main settings.

```
ENCUT = 600
NBANDS = 308
ISMEAR = 0
SIGMA = 0.2
METAGGA = R2SCAN
LUSE_VDW = True
BPARAM = 11.95
CPARAM = 0.0093
ICHARG = 11
LOPTICS = True
OMEGAMAX = 120
NEDOS = 12001
CSHIFT = 0.01
```

#### Convergence

Bands cross the Fermi level, so there is no gap, and the free electrons screen light with a plasma energy ωp, which their velocities at the Fermi level set. The run has no spin. Magnetic order or a larger cell, which it doesn't allow, could open a gap. A run is complete up to its top band's lowest level, measured from the Fermi level, and VASP rounds the number of bands up to suit its processors.

On the 4×3×2 mesh VASP gives this tensor of ωp², in eV²:

```
 plasma frequency squared (from intraband transitions)
       1.640       0.000       0.100
       0.000       2.606       0.000
       0.100       0.000       1.953
```

On the 4×3×3 mesh VASP gives this tensor of ωp², in eV²:

```
 plasma frequency squared (from intraband transitions)
       1.849       0.000      -0.268
       0.000       2.811       0.000
      -0.268       0.000       2.109
```

On the 5×3×3 mesh VASP gives this tensor of ωp², in eV²:

```
 plasma frequency squared (from intraband transitions)
       1.867       0.000      -0.170
       0.000       2.086       0.000
      -0.170       0.000       1.932
```

| Mesh | Distinct points | Bands | Complete to (eV) | ωp² along x (eV²) | Along y | Along z |
| --- | --- | --- | --- | --- | --- | --- |
| 4×3×2 | 14 | 320 | 20.79 | 1.64 | 2.61 | 1.95 |
| 4×3×3 | 19 | 320 | 20.88 | 1.85 | 2.81 | 2.11 |
| 5×3×3 | 23 | 320 | 20.81 | 1.87 | 2.09 | 1.93 |

A metal's sums are rough, so the meshes are averaged. The free electrons add −ωp² / (ω (ω + iγ)) to the tensor, with an assumed damping γ of 0.1 eV. VASP's mean ωp² is 2.095 eV², whose root is 1.45 eV. That is rough, and its filling is smeared by 0.2 eV. The calculation of the carriers, which interpolates the bands to a far denser mesh, gave principal plasma energies of 1.273, 1.464 and 1.492 eV. Those are used from here on, along their own axes: 1.273 eV along (0.77, 0.00, 0.64), 1.464 eV along (-0.64, 0.00, 0.77) and 1.492 eV along (0.00, 1.00, 0.00).

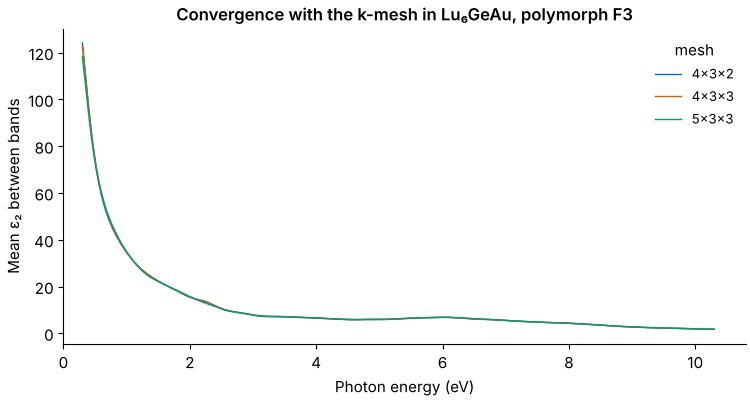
The mean ε₂ of transitions between bands on each k-mesh, as calculated, with no shift and no further smoothing.

#### The spectrum

 These are rows of VASP's imaginary part, every 0.1 eV and then every 0.5, on the 5×3×3 mesh, which has only the transitions between bands.

```
  frequency dependent IMAGINARY DIELECTRIC FUNCTION (independent particle, no local field effects) density-density
     E(ev)      X         Y         Z
    0.100000   96.936222   71.706045  101.450493
    0.200000  136.933796  105.624481  142.218383
    0.300000  123.253779  103.628390  127.862792
    0.400000   93.641059   88.456712   97.570394
    0.500000   71.579217   73.863755   73.673266
    0.600000   58.593487   62.523533   58.521499
    0.700000   49.960731   54.128698   49.184716
    0.800000   43.190224   47.418780   43.374958
    0.900000   37.784203   40.962819   39.368505
    1.000000   33.697286   35.124531   35.920813
    1.100000   30.471614   30.752282   32.321551
    1.200000   27.763910   27.550851   28.657967
    1.300000   25.774291   24.976280   25.526407
    1.400000   24.505004   22.837083   23.313504
    1.500000   23.384704   21.006847   22.003854
    1.600000   22.009137   19.401380   21.111523
    1.700000   20.630214   17.979935   20.034656
    1.800000   19.599139   16.610201   18.666055
    1.900000   18.714810   15.148838   17.257662
    2.000000   17.567462   13.715787   15.882421
    2.100000   16.290928   12.565555   14.442434
    2.200000   15.255624   11.673359   13.063377
    2.300000   14.341066   10.791205   11.962497
    2.400000   13.200274    9.855901   11.154884
    2.500000   11.854253    9.051466   10.552837
    2.600000   10.641525    8.521694   10.053536
    2.700000    9.853520    8.208732    9.528223
    2.800000    9.423672    7.981331    8.856204
    2.900000    9.031861    7.752022    8.057690
    3.000000    8.602790    7.474739    7.390544
    3.100000    8.300752    7.142499    7.092355
    3.200000    8.104844    6.815960    7.081012
    3.300000    7.867460    6.619943    7.134533
    3.400000    7.603684    6.632023    7.164746
    3.500000    7.408558    6.788179    7.116312
    3.600000    7.280717    6.900444    6.922594
    3.700000    7.154735    6.856764    6.660227
    3.800000    6.997153    6.765740    6.453154
    3.900000    6.844668    6.709284    6.302634
    4.000000    6.751042    6.609123    6.147661
    4.100000    6.653052    6.478170    5.960643
    4.200000    6.437279    6.402258    5.782461
    4.300000    6.144069    6.340553    5.672740
    4.400000    5.870920    6.247705    5.619151
    4.500000    5.617966    6.204128    5.610197
    4.600000    5.383240    6.306155    5.717670
    4.700000    5.218893    6.511104    5.925185
    4.800000    5.162484    6.647749    6.067465
    4.900000    5.216068    6.620067    6.071507
    5.000000    5.350792    6.520350    6.011954
    5.100000    5.519574    6.479372    5.967385
    5.200000    5.696929    6.495549    6.017290
    5.300000    5.870587    6.510826    6.202795
    5.400000    6.027668    6.566343    6.402357
    5.500000    6.170832    6.700402    6.469447
    5.600000    6.299405    6.823001    6.451521
    5.700000    6.406016    6.865824    6.472487
    5.800000    6.493524    6.910839    6.553614
    5.900000    6.544600    7.062959    6.626517
    6.000000    6.533561    7.281539    6.605768
    6.100000    6.495917    7.379540    6.505733
    6.200000    6.499641    7.198666    6.436454
    6.300000    6.533975    6.792704    6.413903
    6.400000    6.491303    6.400560    6.360023
    6.500000    6.294459    6.219870    6.244848
    6.600000    6.015804    6.214892    6.065523
    6.700000    5.798043    6.189981    5.834133
    6.800000    5.710946    6.019985    5.615005
    6.900000    5.728132    5.737082    5.455567
    7.000000    5.738417    5.455257    5.325339
    7.100000    5.607570    5.270864    5.173376
    7.200000    5.324683    5.206255    5.012276
    7.300000    5.014861    5.201677    4.882959
    7.400000    4.769461    5.169626    4.781578
    7.500000    4.577704    5.086922    4.694420
    7.600000    4.433816    4.981839    4.619018
    7.700000    4.368098    4.845305    4.542128
    7.800000    4.360440    4.653409    4.467976
    7.900000    4.325953    4.445804    4.411686
    8.000000    4.202681    4.289480    4.350579
    8.100000    4.012214    4.178227    4.254609
    8.200000    3.814757    4.040876    4.128858
    8.300000    3.656606    3.833387    3.987457
    8.400000    3.562179    3.583093    3.827418
    8.500000    3.496077    3.355361    3.625415
    8.600000    3.371070    3.192518    3.380370
    8.700000    3.153911    3.069610    3.148462
    8.800000    2.911068    2.916858    2.988688
    8.900000    2.737176    2.721516    2.898515
    9.000000    2.662030    2.554814    2.828931
    9.100000    2.626580    2.458133    2.731980
    9.200000    2.556646    2.386211    2.591676
    9.300000    2.449036    2.288547    2.440496
    9.400000    2.350436    2.189715    2.326080
    9.500000    2.276000    2.149395    2.260649
    9.600000    2.205637    2.163316    2.221997
    9.700000    2.127871    2.161308    2.176165
    9.800000    2.050797    2.103975    2.104348
    9.900000    1.983521    2.018837    2.020656
   10.000000    1.916475    1.939171    1.947208
   10.100000    1.833187    1.868851    1.883833
   10.200000    1.738841    1.804884    1.819057
   10.300000    1.656056    1.747043    1.755363
   10.500000    1.565145    1.630296    1.671498
   11.000000    1.422790    1.367982    1.451564
   11.500000    1.164072    1.219205    1.226481
   12.000000    0.964275    1.003006    0.973349
   12.500000    0.795891    0.851389    0.836184
   13.000000    0.674597    0.729972    0.696527
   13.500000    0.607128    0.595198    0.615477
   14.000000    0.497855    0.473146    0.504945
   14.500000    0.421743    0.410819    0.413795
   15.000000    0.376103    0.383382    0.381505
   15.500000    0.324028    0.338527    0.334322
   16.000000    0.306454    0.304715    0.308783
   16.500000    0.304914    0.312108    0.307323
   17.000000    0.300950    0.296337    0.301225
   17.500000    0.284246    0.292369    0.281498
   18.000000    0.279563    0.280608    0.263313
   18.500000    0.279317    0.269290    0.274667
   19.000000    0.278406    0.262008    0.286600
   19.500000    0.279999    0.251702    0.287810
   20.000000    0.270960    0.258296    0.271677
   20.500000    0.252171    0.253172    0.256167
```

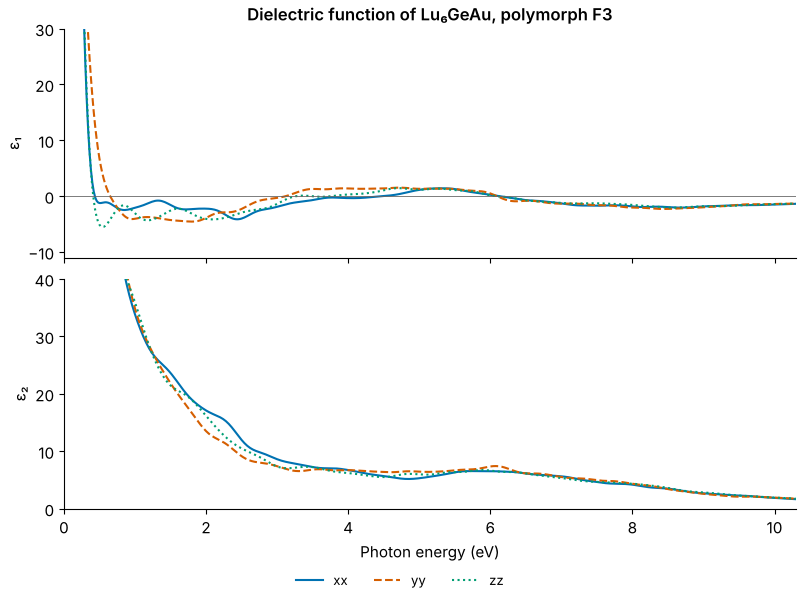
The real (top) and imaginary (bottom) diagonal parts of the dielectric tensor from independent transitions in r²SCAN+rVV10, with the free electrons' term. It is drawn from 0.1 eV, with the scales cut.

The table gives the tensor that results, in the axes above, each value as a mean over 0.02 eV. The complex index is n + ik = √ε, the absorption coefficient is α = 4πk/λ, and the reflectance face on is |(√ε − 1)/(√ε + 1)|². In the table n, k and α are those of the mean of the tensor's diagonal, and R is the mean over its three principal polarisations.

| Energy (eV) | ε₁ xx | ε₁ yy | ε₁ zz | ε₂ xx | ε₂ yy | ε₂ zz | n | k | α (1/µm) | R (%) |
| --- | --- | --- | --- | --- | --- | --- | --- | --- | --- | --- |
| 0.2 | 73.90 | 64.16 | 74.38 | 164.73 | 127.09 | 165.81 | 10.931 | 6.977 | 14.14 | 77.0 |
| 0.3 | 24.31 | 38.64 | 25.81 | 134.60 | 112.68 | 137.64 | 8.979 | 7.144 | 21.72 | 76.1 |
| 0.4 | 2.44 | 17.98 | 1.56 | 98.00 | 94.15 | 102.65 | 7.276 | 6.753 | 27.38 | 74.5 |
| 0.5 | -1.22 | 6.77 | -5.10 | 73.22 | 76.84 | 76.20 | 6.147 | 6.135 | 31.09 | 72.3 |
| 0.6 | -1.10 | 1.49 | -5.08 | 59.63 | 63.35 | 59.22 | 5.440 | 5.582 | 33.94 | 70.1 |
| 0.7 | -1.70 | -1.07 | -3.19 | 50.92 | 53.61 | 48.95 | 4.960 | 5.157 | 36.59 | 68.1 |
| 0.8 | -2.38 | -2.85 | -1.78 | 43.90 | 46.26 | 43.14 | 4.591 | 4.839 | 39.24 | 66.4 |
| 0.9 | -2.41 | -3.94 | -1.89 | 38.19 | 39.98 | 39.44 | 4.275 | 4.585 | 41.83 | 65.0 |
| 1.0 | -2.07 | -4.04 | -3.05 | 33.86 | 34.87 | 35.95 | 3.998 | 4.364 | 44.23 | 63.7 |
| 1.1 | -1.69 | -3.80 | -4.08 | 30.49 | 31.16 | 32.09 | 3.756 | 4.159 | 46.37 | 62.4 |
| 1.2 | -1.19 | -3.74 | -4.30 | 27.90 | 28.35 | 28.37 | 3.557 | 3.966 | 48.23 | 61.0 |
| 1.3 | -0.80 | -3.87 | -3.92 | 26.18 | 25.98 | 25.32 | 3.400 | 3.798 | 50.04 | 59.8 |
| 1.4 | -0.96 | -4.08 | -3.26 | 24.96 | 23.85 | 23.01 | 3.266 | 3.665 | 52.01 | 58.8 |
| 1.5 | -1.57 | -4.27 | -2.57 | 23.65 | 21.86 | 21.47 | 3.139 | 3.557 | 54.08 | 57.9 |
| 1.6 | -2.15 | -4.39 | -2.23 | 22.03 | 20.04 | 20.59 | 3.014 | 3.465 | 56.19 | 57.2 |
| 1.7 | -2.36 | -4.48 | -2.50 | 20.37 | 18.36 | 19.90 | 2.887 | 3.384 | 58.31 | 56.6 |
| 1.8 | -2.31 | -4.55 | -3.13 | 19.00 | 16.69 | 18.93 | 2.755 | 3.305 | 60.29 | 56.1 |
| 1.9 | -2.23 | -4.40 | -3.72 | 17.95 | 15.00 | 17.62 | 2.623 | 3.214 | 61.89 | 55.4 |
| 2.0 | -2.23 | -3.88 | -4.06 | 17.11 | 13.52 | 16.17 | 2.508 | 3.111 | 63.06 | 54.5 |
| 2.1 | -2.35 | -3.26 | -4.15 | 16.47 | 12.54 | 14.74 | 2.417 | 3.016 | 64.20 | 53.5 |
| 2.2 | -2.79 | -2.93 | -4.04 | 15.91 | 11.89 | 13.40 | 2.330 | 2.947 | 65.71 | 52.9 |
| 2.3 | -3.53 | -2.89 | -3.75 | 15.02 | 11.13 | 12.22 | 2.218 | 2.883 | 67.20 | 52.4 |
| 2.4 | -4.08 | -2.74 | -3.35 | 13.58 | 10.13 | 11.25 | 2.091 | 2.786 | 67.77 | 51.5 |
| 2.5 | -4.01 | -2.28 | -2.94 | 11.99 | 9.15 | 10.50 | 1.989 | 2.652 | 67.19 | 50.0 |
| 2.6 | -3.42 | -1.63 | -2.63 | 10.76 | 8.48 | 9.90 | 1.935 | 2.511 | 66.16 | 47.9 |
| 2.7 | -2.78 | -1.03 | -2.43 | 10.08 | 8.13 | 9.33 | 1.915 | 2.397 | 65.60 | 46.0 |
| 2.8 | -2.41 | -0.66 | -2.25 | 9.64 | 7.96 | 8.69 | 1.893 | 2.315 | 65.69 | 44.7 |
| 2.9 | -2.19 | -0.47 | -1.94 | 9.14 | 7.74 | 7.96 | 1.856 | 2.231 | 65.58 | 43.4 |
| 3.0 | -1.89 | -0.31 | -1.38 | 8.62 | 7.40 | 7.35 | 1.829 | 2.131 | 64.79 | 41.6 |
| 3.1 | -1.54 | -0.06 | -0.72 | 8.23 | 7.01 | 7.07 | 1.831 | 2.031 | 63.82 | 39.6 |
| 3.2 | -1.24 | 0.33 | -0.20 | 7.97 | 6.69 | 7.08 | 1.855 | 1.953 | 63.35 | 37.9 |
| 3.3 | -1.04 | 0.78 | 0.06 | 7.76 | 6.55 | 7.21 | 1.885 | 1.902 | 63.63 | 36.8 |
| 3.4 | -0.88 | 1.15 | 0.09 | 7.52 | 6.64 | 7.30 | 1.907 | 1.875 | 64.62 | 36.3 |
| 3.5 | -0.69 | 1.30 | -0.01 | 7.27 | 6.81 | 7.25 | 1.912 | 1.859 | 65.95 | 36.1 |
| 3.6 | -0.46 | 1.26 | -0.10 | 7.09 | 6.87 | 7.02 | 1.902 | 1.839 | 67.11 | 35.7 |
| 3.7 | -0.28 | 1.24 | -0.07 | 7.05 | 6.78 | 6.73 | 1.892 | 1.811 | 67.92 | 35.2 |
| 3.8 | -0.24 | 1.33 | 0.06 | 7.03 | 6.69 | 6.48 | 1.888 | 1.784 | 68.70 | 34.6 |
| 3.9 | -0.30 | 1.41 | 0.21 | 6.93 | 6.71 | 6.33 | 1.885 | 1.765 | 69.75 | 34.3 |
| 4.0 | -0.34 | 1.39 | 0.31 | 6.74 | 6.72 | 6.21 | 1.874 | 1.749 | 70.92 | 34.0 |
| 4.1 | -0.34 | 1.34 | 0.37 | 6.51 | 6.68 | 6.07 | 1.856 | 1.729 | 71.86 | 33.6 |
| 4.2 | -0.30 | 1.32 | 0.45 | 6.26 | 6.59 | 5.90 | 1.839 | 1.699 | 72.34 | 33.0 |
| 4.3 | -0.19 | 1.34 | 0.59 | 6.03 | 6.51 | 5.73 | 1.830 | 1.664 | 72.51 | 32.3 |
| 4.4 | -0.07 | 1.36 | 0.79 | 5.85 | 6.45 | 5.58 | 1.830 | 1.629 | 72.65 | 31.5 |
| 4.5 | 0.03 | 1.39 | 1.05 | 5.69 | 6.39 | 5.51 | 1.837 | 1.596 | 72.81 | 30.9 |
| 4.6 | 0.15 | 1.46 | 1.33 | 5.50 | 6.36 | 5.61 | 1.855 | 1.570 | 73.18 | 30.3 |
| 4.7 | 0.34 | 1.53 | 1.44 | 5.31 | 6.41 | 5.84 | 1.879 | 1.558 | 74.22 | 30.1 |
| 4.8 | 0.60 | 1.50 | 1.37 | 5.19 | 6.50 | 6.03 | 1.894 | 1.560 | 75.89 | 30.0 |
| 4.9 | 0.89 | 1.39 | 1.23 | 5.20 | 6.52 | 6.07 | 1.899 | 1.561 | 77.51 | 29.9 |
| 5.0 | 1.13 | 1.32 | 1.17 | 5.31 | 6.45 | 5.99 | 1.904 | 1.554 | 78.76 | 29.8 |
| 5.1 | 1.29 | 1.34 | 1.24 | 5.48 | 6.41 | 5.93 | 1.919 | 1.548 | 80.00 | 29.6 |
| 5.2 | 1.38 | 1.36 | 1.34 | 5.66 | 6.43 | 6.00 | 1.942 | 1.553 | 81.86 | 29.8 |
| 5.3 | 1.41 | 1.36 | 1.36 | 5.86 | 6.48 | 6.18 | 1.962 | 1.573 | 84.52 | 30.2 |
| 5.4 | 1.40 | 1.34 | 1.23 | 6.09 | 6.56 | 6.33 | 1.973 | 1.603 | 87.72 | 30.8 |
| 5.5 | 1.28 | 1.28 | 1.10 | 6.33 | 6.69 | 6.37 | 1.974 | 1.637 | 91.23 | 31.5 |
| 5.6 | 1.05 | 1.15 | 1.02 | 6.50 | 6.78 | 6.41 | 1.966 | 1.670 | 94.77 | 32.1 |
| 5.7 | 0.81 | 1.03 | 0.94 | 6.55 | 6.83 | 6.52 | 1.953 | 1.699 | 98.14 | 32.7 |
| 5.8 | 0.61 | 0.96 | 0.76 | 6.55 | 6.91 | 6.67 | 1.941 | 1.729 | 101.64 | 33.3 |
| 5.9 | 0.44 | 0.83 | 0.46 | 6.55 | 7.12 | 6.74 | 1.924 | 1.768 | 105.71 | 34.1 |
| 6.0 | 0.25 | 0.50 | 0.16 | 6.55 | 7.36 | 6.65 | 1.892 | 1.810 | 110.08 | 35.0 |
| 6.1 | 0.06 | -0.03 | -0.02 | 6.52 | 7.42 | 6.49 | 1.846 | 1.844 | 114.01 | 35.8 |
| 6.2 | -0.12 | -0.56 | -0.11 | 6.47 | 7.19 | 6.42 | 1.794 | 1.865 | 117.22 | 36.4 |
| 6.3 | -0.32 | -0.86 | -0.28 | 6.42 | 6.75 | 6.41 | 1.740 | 1.875 | 119.74 | 36.9 |
| 6.4 | -0.54 | -0.90 | -0.53 | 6.31 | 6.36 | 6.32 | 1.690 | 1.873 | 121.49 | 37.1 |
| 6.5 | -0.70 | -0.82 | -0.73 | 6.14 | 6.17 | 6.14 | 1.650 | 1.863 | 122.76 | 37.1 |
| 6.6 | -0.79 | -0.83 | -0.86 | 5.99 | 6.14 | 5.96 | 1.622 | 1.859 | 124.34 | 37.2 |
| 6.7 | -0.87 | -0.98 | -0.96 | 5.90 | 6.10 | 5.79 | 1.592 | 1.863 | 126.52 | 37.5 |
| 6.8 | -0.99 | -1.17 | -1.04 | 5.83 | 5.95 | 5.63 | 1.555 | 1.867 | 128.67 | 37.9 |
| 6.9 | -1.12 | -1.30 | -1.12 | 5.74 | 5.73 | 5.49 | 1.516 | 1.865 | 130.42 | 38.2 |
| 7.0 | -1.28 | -1.34 | -1.21 | 5.64 | 5.52 | 5.35 | 1.479 | 1.861 | 132.01 | 38.4 |
| 7.1 | -1.47 | -1.32 | -1.29 | 5.49 | 5.37 | 5.17 | 1.441 | 1.854 | 133.41 | 38.6 |
| 7.2 | -1.62 | -1.32 | -1.31 | 5.25 | 5.30 | 4.98 | 1.406 | 1.842 | 134.43 | 38.8 |
| 7.3 | -1.67 | -1.41 | -1.29 | 5.02 | 5.26 | 4.83 | 1.375 | 1.830 | 135.41 | 38.8 |
| 7.4 | -1.69 | -1.54 | -1.27 | 4.83 | 5.14 | 4.73 | 1.346 | 1.819 | 136.46 | 38.9 |
| 7.5 | -1.70 | -1.60 | -1.27 | 4.65 | 4.97 | 4.67 | 1.319 | 1.806 | 137.30 | 38.9 |
| 7.6 | -1.68 | -1.61 | -1.31 | 4.48 | 4.86 | 4.62 | 1.298 | 1.793 | 138.12 | 38.9 |
| 7.7 | -1.63 | -1.68 | -1.36 | 4.38 | 4.82 | 4.55 | 1.282 | 1.789 | 139.59 | 39.0 |
| 7.8 | -1.63 | -1.83 | -1.41 | 4.35 | 4.73 | 4.47 | 1.260 | 1.793 | 141.71 | 39.4 |
| 7.9 | -1.72 | -1.97 | -1.47 | 4.30 | 4.55 | 4.41 | 1.230 | 1.797 | 143.92 | 40.0 |
| 8.0 | -1.84 | -2.03 | -1.56 | 4.19 | 4.34 | 4.35 | 1.194 | 1.799 | 145.84 | 40.7 |
| 8.1 | -1.93 | -2.06 | -1.67 | 4.00 | 4.18 | 4.25 | 1.155 | 1.794 | 147.30 | 41.3 |
| 8.2 | -1.93 | -2.11 | -1.77 | 3.80 | 4.06 | 4.12 | 1.118 | 1.785 | 148.35 | 41.7 |
| 8.3 | -1.88 | -2.21 | -1.85 | 3.66 | 3.89 | 3.98 | 1.083 | 1.776 | 149.39 | 42.2 |
| 8.4 | -1.88 | -2.28 | -1.94 | 3.59 | 3.66 | 3.82 | 1.045 | 1.768 | 150.53 | 42.8 |
| 8.5 | -1.95 | -2.28 | -2.02 | 3.50 | 3.42 | 3.63 | 1.001 | 1.756 | 151.30 | 43.5 |
| 8.6 | -2.02 | -2.22 | -2.05 | 3.34 | 3.21 | 3.39 | 0.955 | 1.734 | 151.18 | 44.1 |
| 8.7 | -2.04 | -2.16 | -2.00 | 3.14 | 3.06 | 3.17 | 0.915 | 1.704 | 150.30 | 44.3 |
| 8.8 | -2.00 | -2.13 | -1.91 | 2.94 | 2.90 | 3.01 | 0.883 | 1.671 | 149.03 | 44.3 |
| 8.9 | -1.91 | -2.07 | -1.84 | 2.78 | 2.73 | 2.92 | 0.858 | 1.637 | 147.63 | 44.0 |
| 9.0 | -1.83 | -1.98 | -1.80 | 2.68 | 2.58 | 2.84 | 0.841 | 1.606 | 146.50 | 43.7 |
| 9.1 | -1.78 | -1.90 | -1.79 | 2.61 | 2.48 | 2.75 | 0.825 | 1.582 | 145.95 | 43.5 |
| 9.2 | -1.75 | -1.84 | -1.78 | 2.52 | 2.38 | 2.64 | 0.804 | 1.561 | 145.56 | 43.5 |
| 9.3 | -1.70 | -1.78 | -1.76 | 2.42 | 2.26 | 2.52 | 0.781 | 1.535 | 144.67 | 43.5 |
| 9.4 | -1.64 | -1.67 | -1.71 | 2.35 | 2.15 | 2.39 | 0.764 | 1.503 | 143.19 | 43.1 |
| 9.5 | -1.61 | -1.54 | -1.65 | 2.30 | 2.09 | 2.29 | 0.756 | 1.473 | 141.85 | 42.4 |
| 9.6 | -1.60 | -1.45 | -1.59 | 2.24 | 2.10 | 2.22 | 0.753 | 1.454 | 141.46 | 41.9 |
| 9.7 | -1.60 | -1.44 | -1.55 | 2.16 | 2.10 | 2.16 | 0.742 | 1.442 | 141.77 | 42.0 |
| 9.8 | -1.57 | -1.44 | -1.52 | 2.06 | 2.06 | 2.08 | 0.723 | 1.427 | 141.74 | 42.2 |
| 9.9 | -1.53 | -1.43 | -1.47 | 1.96 | 1.99 | 2.00 | 0.706 | 1.405 | 141.02 | 42.2 |
| 10.0 | -1.49 | -1.40 | -1.42 | 1.89 | 1.92 | 1.94 | 0.693 | 1.383 | 140.22 | 42.0 |
| 10.1 | -1.45 | -1.36 | -1.39 | 1.82 | 1.86 | 1.90 | 0.681 | 1.366 | 139.79 | 41.9 |
| 10.2 | -1.41 | -1.34 | -1.37 | 1.74 | 1.81 | 1.83 | 0.666 | 1.348 | 139.38 | 42.0 |
| 10.5 | -1.22 | -1.25 | -1.22 | 1.55 | 1.62 | 1.64 | 0.629 | 1.275 | 135.64 | 41.2 |
| 11.0 | -1.07 | -1.06 | -1.08 | 1.42 | 1.39 | 1.47 | 0.597 | 1.195 | 133.19 | 40.0 |
| 11.5 | -0.97 | -0.92 | -1.00 | 1.18 | 1.23 | 1.21 | 0.539 | 1.119 | 130.42 | 40.4 |
| 12.0 | -0.84 | -0.82 | -0.82 | 0.96 | 1.01 | 0.96 | 0.477 | 1.025 | 124.72 | 41.0 |
| 12.5 | -0.65 | -0.65 | -0.63 | 0.80 | 0.85 | 0.83 | 0.450 | 0.919 | 116.39 | 38.9 |
| 13.0 | -0.46 | -0.52 | -0.48 | 0.67 | 0.72 | 0.71 | 0.429 | 0.818 | 107.72 | 36.7 |
| 13.5 | -0.35 | -0.39 | -0.37 | 0.60 | 0.59 | 0.62 | 0.411 | 0.733 | 100.24 | 34.9 |
| 14.0 | -0.21 | -0.23 | -0.24 | 0.49 | 0.46 | 0.50 | 0.394 | 0.617 | 87.60 | 32.2 |
| 14.5 | -0.09 | -0.07 | -0.09 | 0.42 | 0.41 | 0.41 | 0.411 | 0.503 | 73.92 | 26.7 |
| 15.0 | 0.04 | 0.05 | 0.05 | 0.38 | 0.39 | 0.38 | 0.462 | 0.411 | 62.49 | 19.9 |
| 15.5 | 0.15 | 0.14 | 0.15 | 0.33 | 0.34 | 0.34 | 0.507 | 0.333 | 52.30 | 14.9 |
| 16.0 | 0.25 | 0.25 | 0.24 | 0.31 | 0.31 | 0.31 | 0.567 | 0.274 | 44.51 | 10.4 |
| 16.5 | 0.34 | 0.34 | 0.34 | 0.31 | 0.31 | 0.31 | 0.632 | 0.244 | 40.80 | 7.2 |
| 17.0 | 0.41 | 0.41 | 0.40 | 0.31 | 0.30 | 0.30 | 0.675 | 0.224 | 38.60 | 5.5 |
| 17.5 | 0.47 | 0.46 | 0.47 | 0.28 | 0.29 | 0.28 | 0.711 | 0.199 | 35.35 | 4.2 |
| 18.0 | 0.54 | 0.52 | 0.54 | 0.28 | 0.28 | 0.27 | 0.751 | 0.182 | 33.21 | 3.1 |
| 18.5 | 0.58 | 0.57 | 0.59 | 0.28 | 0.27 | 0.27 | 0.783 | 0.176 | 32.95 | 2.4 |
| 19.0 | 0.62 | 0.62 | 0.64 | 0.28 | 0.27 | 0.29 | 0.810 | 0.172 | 33.07 | 2.0 |
| 19.5 | 0.66 | 0.66 | 0.66 | 0.28 | 0.25 | 0.29 | 0.828 | 0.164 | 32.47 | 1.7 |
| 20.0 | 0.70 | 0.72 | 0.70 | 0.27 | 0.25 | 0.27 | 0.854 | 0.152 | 30.89 | 1.3 |
| 20.5 | 0.74 | 0.75 | 0.74 | 0.25 | 0.26 | 0.26 | 0.875 | 0.148 | 30.66 | 1.1 |

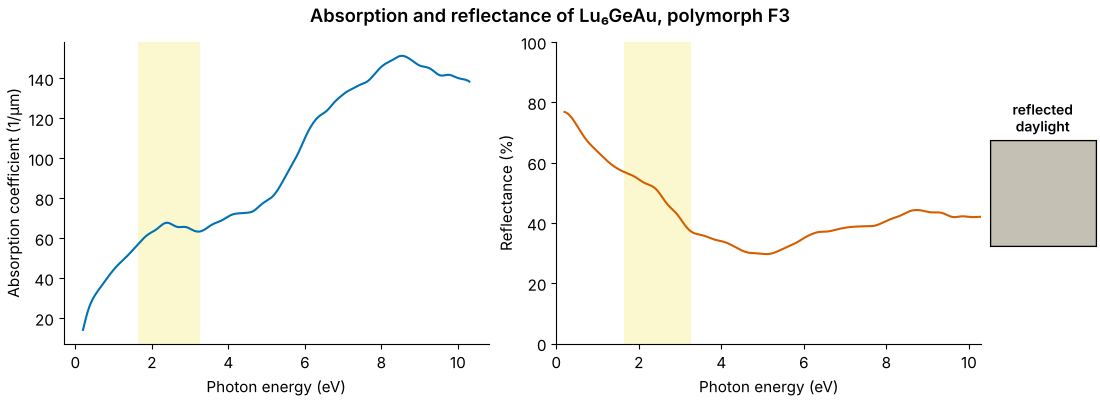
The absorption coefficient of the mean permittivity (left), and the reflectance face on as a mean over polarisations, smoothed by 0.05 eV (middle). Yellow marks the visible range. The square is the colour of reflected daylight.

Reflected daylight has the CIELAB coordinates L* 78, a* -1, b* 7, which is pale yellow.

#### Energy loss and films

A fast electron loses energy in proportion to −Im(1/ε), which peaks at a plasmon, where ε₁ passes through zero. A peak at which ε₁ stays far from zero comes from transitions between bands, and the main plasmon can lie above the range shown. Local fields, which are left out, move such peaks.

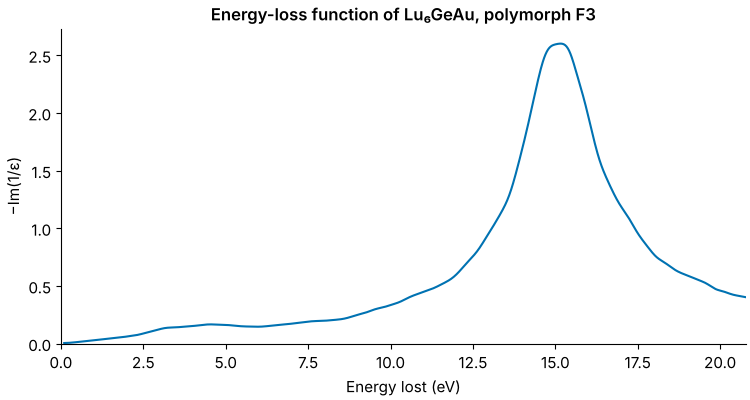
The loss function of the mean permittivity, as fast electrons would see it at small angles, smoothed by 0.1 eV.

| Peak (eV) | −Im(1/ε) | ε₁ there | ε₂ there |
| --- | --- | --- | --- |
| 15.16 | 2.60 | 0.07 | 0.37 |

A free-standing film of thickness d passes the share |(1 − r²) e^(iδ) / (1 − r² e^(2iδ))|² of the light, with r = (√ε − 1)/(√ε + 1) and δ = 2π √ε d/λ. The table gives it in %, for the mean permittivity.

| Wavelength (nm) | 5 nm | 20 nm | 50 nm |
| --- | --- | --- | --- |
| 193 | 43.0 | 7.3 | 0.2 |
| 248 | 52.9 | 15.1 | 1.6 |
| 355 | 57.7 | 18.5 | 2.9 |
| 405 | 59.5 | 19.4 | 3.2 |
| 486 | 56.3 | 16.6 | 2.4 |
| 589 | 51.5 | 13.9 | 2.1 |
| 656 | 50.1 | 13.3 | 2.2 |
| 1064 | 48.7 | 13.1 | 2.8 |
| 1550 | 47.5 | 12.6 | 3.0 |
| 2500 | 45.7 | 11.7 | 2.9 |

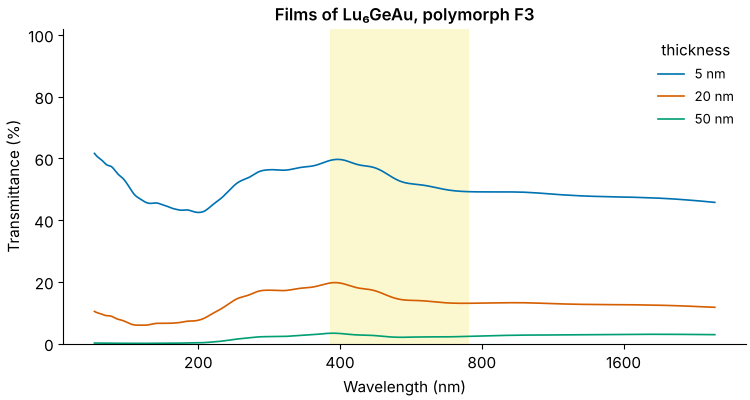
The transmittance of free-standing films of fine grains. Yellow marks the visible range.

#### Error bars

Each value was found again on each mesh alone. Its error bar is their standard deviation. The meshes are close to each other, and all have the same count along a₂, so that covers only part of the sampling's error, and not the smearing, the functional or the assumed damping. Every mesh has the carriers' plasma energies, whose own error is left out.

|  | Value | 4×3×2 | 4×3×3 | 5×3×3 | ± |
| --- | --- | --- | --- | --- | --- |
| Reflectance at 193 nm (%) | 37.1 | 37.0 | 37.2 | 37.1 | 0.1 |
| Reflectance at 450 nm (%) | 45.3 | 45.1 | 45.6 | 45.0 | 0.3 |
| Reflectance at 589 nm (%) | 53.5 | 53.1 | 53.5 | 53.9 | 0.4 |
| Reflectance at 1550 nm (%) | 66.4 | 66.3 | 66.5 | 66.4 | 0.1 |

#### Limits

n, k, α, the loss function and the films use the plain mean of ε, which is rough wherever ε₁ has unlike signs along the axes.





Further known sources of error: the limited number of empty bands.

## Fermi surface and conduction of Lu6GeAu (F3)

The bands are VASP's, in r²SCAN, with a Hubbard U where the polymorph has one.

The values are those of state F3-1, which stands for the polymorph.

The cell, in Å, is the one relaxed in r²SCAN+rVV10, with 16 atoms. Tensors are in its Cartesian frame.

```
    0.0000    -5.8981     0.0000
   -8.1212     2.9490    -0.0629
   -0.8235     2.9490    -8.4408
```

The density was found in r²SCAN without spin polarisation or U, in VASP, with plane waves to 500 eV on a 6×6×6 mesh. The levels were then calculated on a 14×14×14 mesh, at 744 distinct points, and BoltzTraP2's Fourier series carried them to a 99×63×63 one. All that took 9521 s on 16 CPUs (AMD EPYC). These are the levels of the 8 bands that come nearest to the Fermi level, in eV from VASP's value of it, at the 120 points where one is nearest.

| k | Band 180 | Band 181 | Band 182 | Band 183 | Band 184 | Band 185 | Band 186 | Band 187 |
| --- | --- | --- | --- | --- | --- | --- | --- | --- |
| (−0.429, 0.286, 0) | −0.431 | −0.177 | −0.108 | 0.000 | 0.154 | 0.296 | 0.377 | 0.516 |
| (0.214, 0.429, 0.071) | −0.409 | −0.265 | −0.199 | −0.138 | 0.000 | 0.163 | 0.288 | 0.338 |
| (0.286, −0.071, 0.071) | −0.401 | −0.285 | −0.233 | 0.000 | 0.050 | 0.184 | 0.341 | 0.365 |
| (0.143, 0.357, 0.143) | −0.450 | −0.336 | −0.284 | −0.191 | 0.000 | 0.105 | 0.229 | 0.353 |
| (0.071, 0.5, 0.286) | −0.476 | −0.332 | −0.200 | −0.161 | 0.000 | 0.073 | 0.215 | 0.383 |
| (0.071, 0.429, 0.429) | −0.385 | −0.315 | −0.266 | −0.066 | 0.000 | 0.064 | 0.224 | 0.336 |
| (−0.214, 0.429, 0) | −0.437 | −0.311 | −0.206 | −0.131 | 0.001 | 0.136 | 0.271 | 0.418 |
| (0.071, 0.357, 0.071) | −0.477 | −0.369 | −0.306 | −0.224 | −0.052 | 0.001 | 0.226 | 0.399 |
| (0.429, −0.286, 0.071) | −0.389 | −0.177 | −0.075 | −0.001 | 0.134 | 0.293 | 0.392 | 0.528 |
| (−0.286, 0, 0.143) | −0.480 | −0.389 | −0.231 | −0.045 | 0.001 | 0.149 | 0.375 | 0.409 |
| (0.429, 0.214, 0.214) | −0.435 | −0.268 | −0.030 | −0.001 | 0.221 | 0.339 | 0.488 | 0.494 |
| (0.143, −0.214, 0.286) | −0.452 | −0.378 | −0.167 | −0.123 | 0.001 | 0.113 | 0.272 | 0.406 |
| (0.143, −0.143, 0.286) | −0.490 | −0.384 | −0.212 | −0.082 | 0.001 | 0.110 | 0.266 | 0.367 |
| (0.429, 0.429, 0.071) | −0.385 | −0.212 | −0.121 | −0.002 | 0.144 | 0.292 | 0.506 | 0.601 |
| (0.143, 0.214, 0.143) | −0.433 | −0.344 | −0.337 | −0.222 | 0.002 | 0.162 | 0.271 | 0.337 |
| (0.5, −0.429, 0.143) | −0.395 | −0.192 | −0.115 | −0.002 | 0.176 | 0.313 | 0.504 | 0.548 |
| (0.357, 0, 0.214) | −0.306 | −0.255 | −0.160 | −0.002 | 0.267 | 0.315 | 0.369 | 0.479 |
| (0, 0, 0.286) | −0.466 | −0.328 | −0.261 | −0.171 | 0.002 | 0.197 | 0.265 | 0.304 |
| (0.357, 0.143, 0.286) | −0.358 | −0.228 | −0.165 | 0.002 | 0.259 | 0.362 | 0.408 | 0.494 |
| (0.286, −0.429, 0.286) | −0.328 | −0.262 | −0.214 | 0.002 | 0.202 | 0.297 | 0.336 | 0.483 |
| (0.071, 0.429, 0.357) | −0.435 | −0.320 | −0.240 | −0.113 | 0.002 | 0.041 | 0.238 | 0.346 |
| (0.071, 0.5, 0.357) | −0.434 | −0.330 | −0.215 | −0.075 | −0.002 | 0.046 | 0.231 | 0.353 |
| (0.071, −0.214, 0.429) | −0.457 | −0.351 | −0.220 | −0.172 | −0.002 | 0.124 | 0.268 | 0.345 |
| (0.071, 0.071, 0) | −0.626 | −0.385 | −0.262 | −0.210 | −0.003 | 0.152 | 0.294 | 0.361 |
| (−0.143, 0, 0.071) | −0.593 | −0.430 | −0.265 | −0.207 | 0.003 | 0.115 | 0.313 | 0.362 |
| (0.357, 0.071, 0.071) | −0.376 | −0.296 | −0.116 | 0.003 | 0.223 | 0.261 | 0.350 | 0.472 |
| (0.071, 0.357, 0.143) | −0.460 | −0.380 | −0.351 | −0.225 | −0.003 | 0.032 | 0.224 | 0.369 |
| (−0.286, −0.357, 0.143) | −0.480 | −0.269 | −0.125 | 0.003 | 0.027 | 0.159 | 0.269 | 0.358 |
| (0.286, 0.5, 0.214) | −0.314 | −0.288 | −0.207 | 0.003 | 0.113 | 0.296 | 0.392 | 0.478 |
| (0.286, −0.357, 0.214) | −0.307 | −0.273 | −0.217 | −0.003 | 0.209 | 0.228 | 0.312 | 0.448 |
| (0.357, −0.143, 0.214) | −0.328 | −0.230 | −0.103 | 0.003 | 0.144 | 0.290 | 0.360 | 0.452 |
| (0.357, −0.143, 0.286) | −0.337 | −0.240 | −0.095 | 0.003 | 0.132 | 0.276 | 0.404 | 0.481 |
| (0.071, 0, 0.357) | −0.543 | −0.340 | −0.284 | −0.145 | −0.003 | 0.169 | 0.269 | 0.293 |
| (0.071, −0.286, 0.357) | −0.440 | −0.331 | −0.234 | −0.111 | 0.003 | 0.092 | 0.246 | 0.369 |
| (0, 0.071, 0.429) | −0.516 | −0.314 | −0.285 | −0.221 | −0.003 | 0.182 | 0.271 | 0.295 |
| (0.214, −0.214, 0.071) | −0.430 | −0.373 | −0.226 | −0.091 | 0.004 | 0.098 | 0.310 | 0.391 |
| (0, −0.071, 0.071) | −0.607 | −0.360 | −0.291 | −0.145 | 0.004 | 0.169 | 0.290 | 0.337 |
| (−0.429, 0.357, 0.143) | −0.459 | −0.266 | −0.105 | 0.004 | 0.209 | 0.328 | 0.390 | 0.448 |
| (0.071, −0.071, 0.143) | −0.526 | −0.357 | −0.299 | −0.114 | 0.004 | 0.147 | 0.285 | 0.323 |
| (0.143, 0.357, 0.286) | −0.435 | −0.304 | −0.227 | −0.183 | 0.004 | 0.134 | 0.274 | 0.366 |
| (0, 0.429, 0.286) | −0.440 | −0.356 | −0.332 | −0.229 | −0.004 | 0.121 | 0.186 | 0.340 |
| (0.071, −0.429, 0.286) | −0.467 | −0.334 | −0.200 | −0.128 | −0.004 | 0.096 | 0.215 | 0.393 |
| (0, −0.357, 0.286) | −0.453 | −0.348 | −0.215 | −0.151 | 0.004 | 0.113 | 0.185 | 0.418 |
| (0.071, 0.071, 0.429) | −0.522 | −0.351 | −0.253 | −0.180 | 0.004 | 0.158 | 0.274 | 0.313 |
| (0.214, 0.429, 0) | −0.434 | −0.303 | −0.185 | −0.094 | −0.005 | 0.152 | 0.252 | 0.307 |
| (0.214, 0, 0.071) | −0.423 | −0.386 | −0.276 | −0.105 | 0.005 | 0.149 | 0.318 | 0.372 |
| (−0.286, 0, 0.071) | −0.460 | −0.351 | −0.248 | −0.040 | −0.005 | 0.157 | 0.378 | 0.410 |
| (0.5, −0.214, 0.071) | −0.375 | −0.231 | −0.043 | 0.005 | 0.139 | 0.299 | 0.462 | 0.549 |
| (0.357, 0.286, 0.143) | −0.413 | −0.243 | −0.118 | −0.005 | 0.075 | 0.366 | 0.416 | 0.514 |
| (0.5, 0.5, 0.143) | −0.413 | −0.172 | −0.140 | 0.005 | 0.194 | 0.327 | 0.494 | 0.558 |
| (0.143, −0.429, 0.214) | −0.430 | −0.304 | −0.222 | −0.130 | 0.005 | 0.135 | 0.253 | 0.436 |
| (0.429, 0.286, 0.286) | −0.439 | −0.291 | −0.010 | −0.005 | 0.259 | 0.308 | 0.484 | 0.517 |
| (0, 0.5, 0.357) | −0.449 | −0.347 | −0.216 | −0.145 | 0.005 | 0.062 | 0.214 | 0.349 |
| (0.429, 0.357, 0.071) | −0.402 | −0.221 | −0.099 | 0.006 | 0.112 | 0.314 | 0.478 | 0.597 |
| (0.5, 0.429, 0.071) | −0.410 | −0.178 | −0.135 | −0.006 | 0.179 | 0.307 | 0.485 | 0.591 |
| (−0.357, −0.214, 0.071) | −0.434 | −0.267 | −0.079 | −0.006 | 0.104 | 0.227 | 0.328 | 0.520 |
| (0.429, 0.214, 0.143) | −0.448 | −0.239 | −0.042 | 0.006 | 0.145 | 0.374 | 0.443 | 0.519 |
| (0, 0.429, 0.143) | −0.464 | −0.341 | −0.335 | −0.223 | −0.057 | −0.006 | 0.219 | 0.420 |
| (0.286, −0.143, 0.143) | −0.394 | −0.249 | −0.196 | 0.006 | 0.096 | 0.194 | 0.278 | 0.365 |
| (0.143, 0.357, 0.214) | −0.460 | −0.322 | −0.256 | −0.200 | 0.006 | 0.120 | 0.248 | 0.364 |
| (0.357, 0, 0.286) | −0.315 | −0.255 | −0.149 | 0.006 | 0.241 | 0.336 | 0.378 | 0.496 |
| (0.071, −0.357, 0.286) | −0.460 | −0.327 | −0.225 | −0.110 | −0.006 | 0.103 | 0.217 | 0.409 |
| (0.071, 0.357, 0) | −0.517 | −0.347 | −0.283 | −0.213 | −0.095 | 0.007 | 0.219 | 0.423 |
| (0.429, 0.5, 0.071) | −0.378 | −0.199 | −0.133 | −0.007 | 0.162 | 0.286 | 0.508 | 0.584 |
| (0.286, 0.357, 0.143) | −0.380 | −0.255 | −0.175 | −0.032 | −0.007 | 0.295 | 0.364 | 0.469 |
| (−0.429, −0.357, 0.143) | −0.414 | −0.236 | −0.111 | 0.007 | 0.172 | 0.270 | 0.411 | 0.536 |
| (0.357, −0.071, 0.214) | −0.313 | −0.244 | −0.131 | −0.007 | 0.204 | 0.317 | 0.347 | 0.468 |
| (0.071, −0.214, 0.357) | −0.445 | −0.357 | −0.225 | −0.141 | −0.007 | 0.099 | 0.243 | 0.396 |
| (0.143, −0.143, 0.357) | −0.515 | −0.371 | −0.212 | −0.094 | 0.007 | 0.133 | 0.247 | 0.364 |
| (0.071, 0.143, 0.429) | −0.472 | −0.339 | −0.238 | −0.192 | 0.007 | 0.165 | 0.283 | 0.304 |
| (0, −0.214, 0.429) | −0.400 | −0.333 | −0.263 | −0.167 | −0.007 | 0.123 | 0.237 | 0.347 |
| (0, 0.143, 0.5) | −0.448 | −0.330 | −0.273 | −0.221 | −0.007 | 0.163 | 0.260 | 0.337 |
| (−0.357, 0, 0.071) | −0.466 | −0.300 | −0.109 | 0.008 | 0.099 | 0.237 | 0.369 | 0.432 |
| (0.357, 0.286, 0.071) | −0.407 | −0.236 | −0.124 | −0.008 | 0.047 | 0.314 | 0.390 | 0.532 |
| (0.286, −0.143, 0.071) | −0.400 | −0.295 | −0.221 | −0.008 | 0.074 | 0.168 | 0.311 | 0.359 |
| (0.286, −0.429, 0.214) | −0.306 | −0.265 | −0.235 | 0.008 | 0.167 | 0.267 | 0.345 | 0.481 |
| (0.286, −0.357, 0.286) | −0.338 | −0.267 | −0.187 | −0.008 | 0.219 | 0.250 | 0.315 | 0.470 |
| (0.357, −0.071, 0.286) | −0.323 | −0.252 | −0.117 | −0.008 | 0.191 | 0.309 | 0.381 | 0.485 |
| (0, −0.286, 0.429) | −0.405 | −0.342 | −0.215 | −0.154 | 0.008 | 0.125 | 0.237 | 0.310 |
| (0.071, −0.286, 0.429) | −0.434 | −0.332 | −0.222 | −0.146 | 0.008 | 0.126 | 0.269 | 0.314 |
| (0.143, −0.071, 0.429) | −0.568 | −0.348 | −0.254 | −0.072 | 0.008 | 0.153 | 0.222 | 0.344 |
| (0.286, 0, 0) | −0.426 | −0.308 | −0.244 | −0.031 | 0.009 | 0.181 | 0.378 | 0.401 |
| (0.429, 0.214, 0) | −0.413 | −0.244 | −0.052 | 0.009 | 0.102 | 0.320 | 0.416 | 0.565 |
| (0.5, 0.286, 0) | −0.419 | −0.188 | −0.074 | 0.009 | 0.114 | 0.297 | 0.456 | 0.583 |
| (−0.357, 0.286, 0.071) | −0.445 | −0.317 | −0.158 | −0.009 | 0.131 | 0.257 | 0.361 | 0.396 |
| (0.429, 0.143, 0.143) | −0.433 | −0.228 | −0.062 | 0.009 | 0.195 | 0.358 | 0.437 | 0.496 |
| (−0.357, 0.286, 0.143) | −0.469 | −0.353 | −0.156 | 0.009 | 0.102 | 0.240 | 0.372 | 0.408 |
| (0.5, −0.357, 0.143) | −0.374 | −0.217 | −0.096 | 0.009 | 0.157 | 0.305 | 0.488 | 0.541 |
| (−0.357, −0.214, 0.143) | −0.453 | −0.261 | −0.101 | 0.009 | 0.113 | 0.230 | 0.317 | 0.503 |
| (−0.429, 0, 0.214) | −0.468 | −0.259 | −0.076 | −0.009 | 0.214 | 0.339 | 0.390 | 0.438 |
| (0.143, −0.357, 0.214) | −0.411 | −0.328 | −0.229 | −0.109 | 0.009 | 0.127 | 0.263 | 0.448 |
| (0.143, −0.286, 0.214) | −0.425 | −0.342 | −0.208 | −0.114 | −0.009 | 0.116 | 0.275 | 0.443 |
| (0.286, −0.214, 0.214) | −0.370 | −0.257 | −0.163 | −0.009 | 0.154 | 0.171 | 0.302 | 0.389 |
| (0.286, −0.071, 0.214) | −0.408 | −0.219 | −0.189 | 0.009 | 0.099 | 0.238 | 0.268 | 0.399 |
| (0, −0.214, 0.357) | −0.398 | −0.327 | −0.275 | −0.134 | −0.009 | 0.093 | 0.216 | 0.404 |
| (0, 0.214, 0.5) | −0.420 | −0.314 | −0.257 | −0.217 | −0.009 | 0.187 | 0.259 | 0.290 |
| (0.357, 0.071, 0) | −0.419 | −0.304 | −0.090 | 0.010 | 0.162 | 0.233 | 0.350 | 0.468 |
| (0, 0.5, 0) | −0.533 | −0.298 | −0.266 | −0.219 | −0.139 | −0.010 | 0.182 | 0.479 |
| (0.214, −0.143, 0.071) | −0.434 | −0.399 | −0.267 | −0.056 | 0.010 | 0.101 | 0.295 | 0.355 |
| (0.357, 0, 0.143) | −0.316 | −0.273 | −0.153 | 0.010 | 0.235 | 0.304 | 0.369 | 0.469 |
| (0.071, 0.143, 0.143) | −0.517 | −0.390 | −0.272 | −0.234 | −0.010 | 0.182 | 0.267 | 0.357 |
| (0.143, 0.143, 0.143) | −0.462 | −0.359 | −0.305 | −0.199 | −0.010 | 0.176 | 0.309 | 0.345 |
| (0.357, 0.071, 0.214) | −0.338 | −0.219 | −0.181 | −0.010 | 0.288 | 0.324 | 0.395 | 0.454 |
| (0.286, 0.5, 0.286) | −0.331 | −0.275 | −0.205 | −0.010 | 0.168 | 0.324 | 0.391 | 0.461 |
| (0.143, −0.071, 0.286) | −0.537 | −0.365 | −0.253 | −0.060 | 0.010 | 0.133 | 0.259 | 0.320 |
| (0.143, −0.214, 0.357) | −0.480 | −0.365 | −0.168 | −0.122 | 0.010 | 0.123 | 0.276 | 0.381 |
| (0.143, −0.071, 0.357) | −0.557 | −0.353 | −0.253 | −0.067 | 0.010 | 0.141 | 0.237 | 0.338 |
| (0.143, 0, 0.429) | −0.551 | −0.353 | −0.227 | −0.091 | 0.010 | 0.145 | 0.247 | 0.347 |
| (0.143, 0.071, 0.429) | −0.517 | −0.344 | −0.196 | −0.106 | 0.010 | 0.134 | 0.294 | 0.343 |
| (0, 0.286, 0.5) | −0.414 | −0.317 | −0.227 | −0.197 | 0.010 | 0.184 | 0.246 | 0.264 |
| (−0.357, 0.214, 0) | −0.435 | −0.229 | −0.172 | 0.011 | 0.111 | 0.262 | 0.330 | 0.408 |
| (0.214, 0.286, 0.071) | −0.429 | −0.284 | −0.229 | −0.154 | 0.011 | 0.168 | 0.238 | 0.381 |
| (0.357, 0.071, 0.143) | −0.349 | −0.257 | −0.150 | −0.011 | 0.259 | 0.321 | 0.358 | 0.457 |
| (0, 0.143, 0.143) | −0.544 | −0.379 | −0.282 | −0.206 | 0.011 | 0.192 | 0.255 | 0.359 |
| (−0.357, −0.357, 0.143) | −0.453 | −0.252 | −0.113 | 0.011 | 0.114 | 0.226 | 0.319 | 0.471 |
| (0, 0.357, 0.357) | −0.463 | −0.353 | −0.263 | −0.206 | −0.011 | 0.089 | 0.258 | 0.323 |
| (0.071, −0.143, 0.429) | −0.505 | −0.363 | −0.238 | −0.161 | −0.011 | 0.131 | 0.254 | 0.348 |
| (−0.143, 0.143, 0) | −0.545 | −0.419 | −0.293 | −0.154 | −0.012 | 0.105 | 0.316 | 0.357 |
| (0.214, 0.286, 0) | −0.440 | −0.312 | −0.202 | −0.123 | −0.012 | 0.147 | 0.219 | 0.373 |
| (0.214, 0.5, 0) | −0.432 | −0.308 | −0.192 | −0.115 | 0.012 | 0.149 | 0.241 | 0.366 |

For the density VASP printed:

```
       N       E                     dE             d eps       ncg     rms          rms(c)
DAV:   1    -0.592163859027E+03   -0.59216E+03   -0.70906E+00 37728   0.178E+01    0.250E+00
DAV:   2    -0.591954313422E+03    0.20955E+00   -0.14772E+00 39984   0.187E+01    0.372E+00
DAV:   3    -0.591976676683E+03   -0.22363E-01   -0.59674E-01 41968   0.758E+00    0.307E+00
DAV:   4    -0.592001935413E+03   -0.25259E-01   -0.15723E-01 37920   0.554E+00    0.225E+00
DAV:   5    -0.592019697542E+03   -0.17762E-01   -0.91206E-02 36592   0.812E+00    0.332E-01
DAV:   6    -0.592028071613E+03   -0.83741E-02   -0.92951E-02 40280   0.291E+00    0.244E-01
DAV:   7    -0.592035255062E+03   -0.71834E-02   -0.73921E-02 36368   0.282E+00    0.275E-01
DAV:   8    -0.592036793282E+03   -0.15382E-02   -0.20711E-02 30872   0.188E+00    0.974E-02
DAV:   9    -0.592039068784E+03   -0.22755E-02   -0.24891E-02 40208   0.781E-01    0.930E-02
DAV:  10    -0.592040107966E+03   -0.10392E-02   -0.73130E-03 28040   0.704E-01    0.108E-01
DAV:  11    -0.592040373773E+03   -0.26581E-03   -0.28865E-03 27128   0.388E-01    0.625E-02
DAV:  12    -0.592040619826E+03   -0.24605E-03   -0.22055E-04 19000   0.443E-01    0.474E-02
DAV:  13    -0.592040744137E+03   -0.12431E-03   -0.57897E-04 23608   0.254E-01    0.288E-02
DAV:  14    -0.592040812953E+03   -0.68816E-04   -0.42966E-04 24216   0.151E-01    0.185E-02
DAV:  15    -0.592040874535E+03   -0.61582E-04   -0.67163E-04 27664   0.902E-02    0.301E-02
DAV:  16    -0.592040879872E+03   -0.53368E-05   -0.58221E-05 16320   0.707E-02    0.384E-02
DAV:  17    -0.592040885240E+03   -0.53682E-05   -0.19285E-05 16280   0.709E-02    0.310E-02
DAV:  18    -0.592040867888E+03    0.17353E-04   -0.11659E-05 16160   0.390E-02    0.282E-02
DAV:  19    -0.592040878799E+03   -0.10911E-04   -0.66822E-06 16048   0.966E-02    0.216E-02
DAV:  20    -0.592040882794E+03   -0.39956E-05   -0.12445E-05 15784   0.376E-02    0.193E-02
DAV:  21    -0.592040885306E+03   -0.25120E-05   -0.15420E-05 15616   0.257E-02
   1 F= -.59204089E+03 E0= -.59200524E+03  d E =-.712904E-01
```

### The Fermi surface

Counting the electrons on the fine mesh at 300 K puts the Fermi level −1 meV from VASP's. The sheets are:

| Band | Share of the zone filled | States per eV and cell | Speed (10⁶ m/s) | Width (eV) |
| --- | --- | --- | --- | --- |
| 182 | 0.984 | 1.07 | 0.11 | 0.34 |
| 183 | 0.741 | 6.31 | 0.14 | 0.38 |
| 184 | 0.262 | 6.03 | 0.16 | 0.44 |
| 185 | 0.013 | 0.750 | 0.15 | 0.43 |

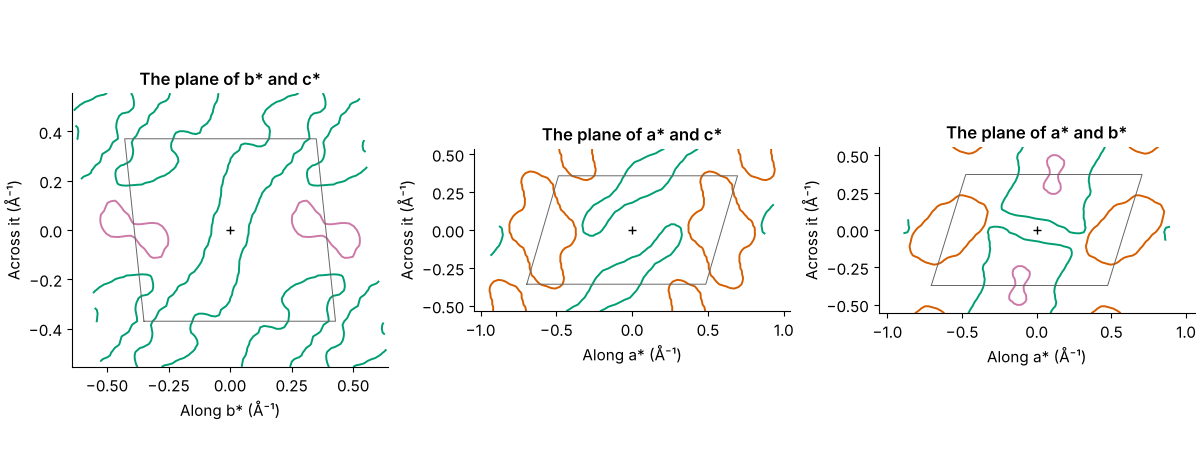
The Fermi surface of Lu6GeAu (F3), cut by three planes through Γ, which the cross marks. The grey outline is one cell of the reciprocal lattice, whose a*, b* and c* lie along the Cartesian directions (−0.33, −0.90, −0.28), (−1.00, 0.00, 0.10) and (0.01, 0.00, −1.00). Colours tell the bands apart.

### Conduction

With one time τ between collisions, σ/τ = e² ∑ vv (−∂f/∂E) over a unit volume. At 300 K, in 10¹⁹ S/(m s), it is:

```
    3.749     0.000    -0.525
    0.000     4.549     0.000
   -0.525     0.000     3.947
```

Each principal value gives a plasma energy ħ√(σ/τε₀). With one free path λ instead, σ/λ is the same sum with each term over its speed. In 10¹⁴ S/m² it is:

```
    2.334     0.000    -0.362
    0.000     2.944     0.000
   -0.362     0.000     2.418
```

4 bands cross the Fermi level, with 0.89 states per eV and atom and a root mean square speed of 0.15×10⁶ m/s. The unscreened plasma energies along the principal axes are 1.3, 1.5 and 1.5 eV. The product of the resistivity and the free path is 39×10⁻¹⁶ Ω m², the inverse of the mean σ/λ, which is for grains side by side.

| T (K) | Fermi level (meV) | States per eV and atom | σ/τ (S/(m s)) | σ/τ on the coarser mesh | S (μV/K) | S on the coarser mesh |
| --- | --- | --- | --- | --- | --- | --- |
| 300 | −1 | 0.886 | 4.08×10¹⁹ | 3.47×10¹⁹ | −6.7 | −3.9 |
| 600 | 0 | 0.904 | 3.98×10¹⁹ | 3.35×10¹⁹ | −8.8 | −8.9 |
| 900 | +1 | 0.928 | 3.92×10¹⁹ | 3.27×10¹⁹ | −11.9 | −13.4 |

### Limits

With the bands that adjoin them, those at the Fermi level span at least 2.0 eV. A large cell folds its bands, so one band's width doesn't show that the electrons are localised. Two bands touch within 0.1 eV of the Fermi level. The Fourier series rounds that crossing, which tends to make the density of states too high and the speeds too low. Spin–orbit coupling, which is strong on Au, may split bands and reshape the sheets. A mesh twice as coarse, on the same density, changes the mean σ/τ by 15%, and a Fourier series smooths the places where bands cross. Spin–orbit coupling is left out. The time between collisions wasn't calculated, since that needs the coupling to phonons, so no resistivity is predicted. One time for all carriers often gives a metal's Seebeck coefficient the wrong sign.
